# Simulated properties of CrGaPRu3O9, polymorph F2 (part 1 of 4)

The nominal charges in CrGaPRu3O9 are Cr +3, Ga +3, P +3, Ru +3 and O -2. A structure search gave the polymorphs and their orderings their names. “The learned potential” is the interatomic potential of that search. PET-MAD and PET-OMat are open learned potentials, and are named wherever they're used. Our DFT code, like VASP, is a plane-wave DFT code. These logs supplement a report on the compound, whose other calculations supply the inputs that aren't derived here.

F2-1, one ordering of polymorph F2, as relaxed in r²SCAN+rVV10 with no U, in fractional coordinates:
P1; a 8.575, b 8.942, c 9.124, α 92.6, β 100.2, γ 110.9
Cr 0.064 0.260 0.781
Cr 0.062 0.756 0.289
Cr 0.018 0.634 0.646
Cr 0.352 0.648 0.526
Ga 0.055 0.007 0.507
Ga 0.986 0.140 0.121
Ga 0.370 0.159 0.032
Ga 0.057 0.518 0.998
P 0.374 0.945 0.750
P 0.952 0.388 0.355
P 0.376 0.441 0.241
P 0.946 0.891 0.860
Ru 0.651 0.279 0.565
Ru 0.394 0.035 0.417
Ru 0.690 0.512 0.087
Ru 0.692 0.261 0.844
Ru 0.653 0.541 0.792
Ru 0.394 0.287 0.669
Ru 0.648 0.778 0.066
Ru 0.395 0.538 0.913
Ru 0.683 0.007 0.589
Ru 0.687 0.757 0.347
Ru 0.651 0.037 0.299
Ru 0.393 0.786 0.170
O 0.827 0.494 0.931
O 0.833 0.234 0.693
O 0.759 0.795 0.872
O 0.314 0.038 0.621
O 0.287 0.769 0.680
O 0.304 0.289 0.870
O 0.069 0.496 0.499
O 0.938 0.504 0.236
O 0.980 0.283 0.978
O 0.598 0.278 0.026
O 0.776 0.519 0.625
O 0.570 0.008 0.773
O 0.434 0.271 0.458
O 0.423 0.526 0.692
O 0.315 0.988 0.884
O 0.136 0.990 0.329
O 0.137 0.221 0.598
O 0.023 0.268 0.300
O 0.825 0.988 0.436
O 0.834 0.738 0.196
O 0.770 0.291 0.378
O 0.313 0.537 0.115
O 0.291 0.265 0.171
O 0.301 0.784 0.372
O 0.052 0.995 0.010
O 0.945 0.009 0.741
O 0.981 0.771 0.491
O 0.585 0.772 0.525
O 0.758 0.018 0.121
O 0.573 0.507 0.267
O 0.433 0.774 0.958
O 0.423 0.026 0.195
O 0.322 0.483 0.378
O 0.127 0.499 0.814
O 0.137 0.723 0.101
O 0.019 0.771 0.812
Cr has 5 or 6 O at 1.87–2.27 Å (uncounted ones from 2.28); Ga has 4 or 5 O at 1.85–2.21 Å; P has 4 O at 1.48–1.59 Å; Ru has 4 or 5 O at 1.91–2.34 Å (uncounted ones from 2.41); Ru–Ru contacts of 2.53–2.70 Å.
By those neighbours, the Cr polyhedra share corners with one another and form isolated groups; the Ga polyhedra share corners with one another and form isolated groups; no two P share an anion; the Ru polyhedra share corners and edges with one another and form chains. All the bonds between cations and anions together form a three-dimensional network.

A calculation below may use another cell or other axes, or relax the structure again.

## Magnetism of CrGaPRu3O9, polymorph F2

The report has this polymorph's magnetic study, which fixed its Hubbard U as follows.

Our DFT code, linear response in r²SCAN+U, polymorph F2, in a first state, with U in = Cr 4.0 eV, Ru 4.0 eV, cell repeated 1×1×1
Crystal: 60 atoms, lattice volume = 638.607 Å³
Cr (atom 40 and its equivalents): n₀ = 4.1657, χ₀ = -0.2104 eV⁻¹, χ = -0.1174 eV⁻¹, U = 3.763 eV
Cr (atom 41 and its equivalents): n₀ = 4.1708, χ₀ = -0.2126 eV⁻¹, χ = -0.1179 eV⁻¹, U = 3.781 eV
Cr (atom 42 and its equivalents): n₀ = 4.1199, χ₀ = -0.2179 eV⁻¹, χ = -0.1216 eV⁻¹, U = 3.635 eV
Cr (atom 43 and its equivalents): n₀ = 4.1456, χ₀ = -0.2205 eV⁻¹, χ = -0.1199 eV⁻¹, U = 3.798 eV
Ru (atom 48 and its equivalents): n₀ = 6.4430, χ₀ = -0.4343 eV⁻¹, χ = -0.1752 eV⁻¹, U = 3.362 eV
Ru (atom 49 and its equivalents): n₀ = 6.5390, χ₀ = -0.3576 eV⁻¹, χ = -0.1490 eV⁻¹, U = 3.916 eV
Ru (atom 50 and its equivalents): n₀ = 6.6090, χ₀ = -0.3928 eV⁻¹, χ = -0.1501 eV⁻¹, U = 4.092 eV
Ru (atom 51 and its equivalents): n₀ = 6.5981, χ₀ = -0.3547 eV⁻¹, χ = -0.1537 eV⁻¹, U = 3.629 eV
(the other sites' lines are left out, though they count in each element's mean)

Our DFT code, linear response in r²SCAN+U, polymorph F2, in the lowest state of that study, with U in = Cr 3.74 eV, Ru 3.74 eV, cell repeated 1×1×1
Crystal: 60 atoms, lattice volume = 638.607 Å³
Cr (atom 40 and its equivalents): n₀ = 4.1694, χ₀ = -0.2130 eV⁻¹, χ = -0.1185 eV⁻¹, U = 3.743 eV
Cr (atom 41 and its equivalents): n₀ = 4.1764, χ₀ = -0.2167 eV⁻¹, χ = -0.1193 eV⁻¹, U = 3.768 eV
Cr (atom 42 and its equivalents): n₀ = 4.1291, χ₀ = -0.2243 eV⁻¹, χ = -0.1230 eV⁻¹, U = 3.667 eV
Cr (atom 43 and its equivalents): n₀ = 4.1591, χ₀ = -0.2296 eV⁻¹, χ = -0.1225 eV⁻¹, U = 3.803 eV
Ru (atom 48 and its equivalents): n₀ = 6.6110, χ₀ = -0.5132 eV⁻¹, χ = -0.1743 eV⁻¹, U = 3.756 eV
Ru (atom 49 and its equivalents): n₀ = 6.7908, χ₀ = -0.4348 eV⁻¹, χ = -0.1559 eV⁻¹, U = 4.075 eV
Ru (atom 50 and its equivalents): n₀ = 6.5754, χ₀ = -0.3912 eV⁻¹, χ = -0.1551 eV⁻¹, U = 3.859 eV
Ru (atom 51 and its equivalents): n₀ = 6.6917, χ₀ = -0.3607 eV⁻¹, χ = -0.1508 eV⁻¹, U = 3.809 eV
(the other sites' lines are left out, though they count in each element's mean)

U by element, polymorph F2. The U used comes from the state before the last search, as the mean over that element's sites, and the last column is how far it moves when recalculated in that search's lowest state
element  U used (eV)  from             change (eV)
Cr       3.74         linear response  0.01
Ru       3.74         linear response  0.09

## The Hubbard U of CrGaPRu3O9, polymorph F2

Semilocal functionals spread the electrons of a partly filled d or f shell too far, because each electron partly repels itself. DFT+U adds a penalty on fractional occupations of that shell, and its strength U has to come from somewhere. Here it is calculated in two ways, in VASP 6.6.1 with r²SCAN.

The structure is state F2-1 of polymorph F2. These are its lattice vectors in Å, and its atoms with their fractional coordinates:

```
   8.5753   -0.0077   -0.0145
  -3.1848    8.3556    0.0258
  -1.6057   -1.0825    8.9158
1 O 0.8267 0.4941 0.9311
2 O 0.8335 0.2340 0.6929
3 O 0.7587 0.7946 0.8722
4 O 0.3137 0.0377 0.6208
5 O 0.2874 0.7686 0.6798
6 O 0.3036 0.2890 0.8701
7 O 0.0690 0.4963 0.4989
8 O 0.9378 0.5037 0.2360
9 O 0.9805 0.2828 0.9780
10 O 0.5983 0.2778 0.0260
11 O 0.7763 0.5194 0.6253
12 O 0.5701 0.0080 0.7726
13 O 0.4343 0.2710 0.4578
14 O 0.4233 0.5258 0.6920
15 O 0.3152 0.9879 0.8844
16 O 0.1361 0.9897 0.3293
17 O 0.1367 0.2211 0.5975
18 O 0.0231 0.2680 0.3002
19 O 0.8249 0.9884 0.4361
20 O 0.8339 0.7382 0.1958
21 O 0.7699 0.2906 0.3784
22 O 0.3134 0.5366 0.1155
23 O 0.2907 0.2650 0.1714
24 O 0.3010 0.7836 0.3717
25 O 0.0516 0.9953 0.0097
26 O 0.9451 0.0086 0.7406
27 O 0.9807 0.7712 0.4908
28 O 0.5849 0.7723 0.5246
29 O 0.7581 0.0184 0.1209
30 O 0.5728 0.5065 0.2674
31 O 0.4334 0.7736 0.9585
32 O 0.4226 0.0263 0.1952
33 O 0.3217 0.4829 0.3780
34 O 0.1275 0.4991 0.8137
35 O 0.1372 0.7234 0.1012
36 O 0.0186 0.7705 0.8123
37 P 0.3737 0.9448 0.7496
38 P 0.9521 0.3880 0.3547
39 P 0.3760 0.4414 0.2413
40 P 0.9463 0.8907 0.8599
41 Cr 0.0637 0.2596 0.7814
42 Cr 0.0624 0.7560 0.2894
43 Cr 0.0182 0.6340 0.6457
44 Cr 0.3518 0.6484 0.5262
45 Ga 0.0551 0.0070 0.5073
46 Ga 0.9859 0.1398 0.1212
47 Ga 0.3704 0.1585 0.0316
48 Ga 0.0569 0.5180 0.9981
49 Ru 0.6510 0.2795 0.5654
50 Ru 0.3939 0.0352 0.4168
51 Ru 0.6896 0.5121 0.0873
52 Ru 0.6915 0.2606 0.8444
53 Ru 0.6530 0.5412 0.7918
54 Ru 0.3937 0.2866 0.6688
55 Ru 0.6482 0.7781 0.0655
56 Ru 0.3951 0.5381 0.9129
57 Ru 0.6834 0.0069 0.5892
58 Ru 0.6871 0.7570 0.3467
59 Ru 0.6512 0.0374 0.2990
60 Ru 0.3925 0.7861 0.1697
```

### The U that matches a hybrid functional

A hybrid functional removes part of the same self-interaction error as a U does, with no parameter for each element. So one way to fix U is to ask at which value r²SCAN+U leaves the same moment on the open shell as HSE06 does. That moment measures how far the shell's electrons are shared with its neighbours. All these runs have the cell of 60 atoms, a 2×1×1 k-mesh and a cutoff of 500 eV, so that they can be compared directly. The U has Dudarev's form, in which it stands for U − J, and is the same on every open shell. Every run starts from the orbitals at U = 4 eV, directly or through its neighbours in U, and is restarted if it doesn't settle, sometimes from free atoms. The inputs shown are excerpts, and the cycles shown are the last start's last. HSE06 has PRECFOCK = Fast. In the tables of moments, ion 41 is Cr, ion 42 is Cr, ion 43 is Cr, ion 44 is Cr, ion 49 is Ru, ion 50 is Ru, ion 51 is Ru, ion 52 is Ru, ion 53 is Ru, ion 54 is Ru, ion 55 is Ru, ion 56 is Ru, ion 57 is Ru, ion 58 is Ru, ion 59 is Ru, ion 60 is Ru.

#### r²SCAN+U at U = 0 eV

```
DAV:  11    -0.760614914325E+03   -0.14203E-03   -0.87312E-04  3688   0.115E-01    0.552E-02
DAV:  12    -0.760614967189E+03   -0.52864E-04   -0.28688E-04  2912   0.859E-02
   1 F= -.76061497E+03 E0= -.76061497E+03  d E =-.722922E-21  mag=    16.0000

 magnetization (x)
# of ion       s       p       d       f       tot
   41        0.011   0.015   2.634   0.000   2.661
   42        0.012   0.015   2.641   0.000   2.669
   43        0.010   0.013   2.643   0.000   2.667
   44        0.010   0.015   2.659   0.000   2.684
   49       -0.002  -0.002  -0.135   0.000  -0.139
   50        0.001  -0.001   0.263   0.001   0.264
   51       -0.000  -0.001   0.238   0.001   0.238
   52       -0.000  -0.001   0.240   0.001   0.240
   53        0.005   0.002   1.030   0.001   1.038
   54        0.002  -0.001   0.298   0.000   0.300
   55       -0.002  -0.002  -0.109   0.000  -0.114
   56        0.001  -0.001   0.175   0.001   0.175
   57        0.001  -0.001   0.280   0.001   0.281
   58        0.000   0.000   0.261   0.001   0.262
   59        0.004   0.001   0.951   0.000   0.956
   60        0.002  -0.000   0.316   0.000   0.318
```

| Spin | Highest filled level (eV) | Lowest empty level (eV) |
| --- | --- | --- |
| 1 | 7.8397 | 8.3238 |
| 2 | 7.8283 | 8.3421 |

The gap is 8.3238 − (7.8397) = 0.4841 eV.

#### r²SCAN+U at U = 2 eV

```
DAV:  17    -0.732267585817E+03   -0.68088E-04   -0.34723E-04  2680   0.717E-02    0.243E-02
DAV:  18    -0.732267617960E+03   -0.32144E-04   -0.12583E-04  1904   0.658E-02
   1 F= -.73226762E+03 E0= -.73226762E+03  d E =-.813278E-82  mag=    16.0000

 magnetization (x)
# of ion       s       p       d       f       tot
   41        0.012   0.015   2.687   0.000   2.715
   42        0.012   0.016   2.695   0.000   2.723
   43        0.010   0.013   2.686   0.000   2.710
   44        0.010   0.015   2.707   0.001   2.733
   49       -0.009  -0.008  -0.733   0.001  -0.748
   50        0.001  -0.002   0.288   0.000   0.287
   51        0.001  -0.001   0.426   0.000   0.427
   52       -0.002  -0.002   0.172   0.001   0.169
   53        0.007   0.004   1.251   0.001   1.263
   54        0.004   0.001   0.501  -0.000   0.506
   55       -0.008  -0.007  -0.603   0.001  -0.616
   56        0.000  -0.001   0.153   0.000   0.152
   57        0.003  -0.001   0.546   0.001   0.548
   58       -0.002  -0.001   0.147   0.001   0.145
   59        0.005   0.002   1.166   0.000   1.174
   60        0.004   0.002   0.533  -0.000   0.539
```

| Spin | Highest filled level (eV) | Lowest empty level (eV) |
| --- | --- | --- |
| 1 | 7.2806 | 8.4541 |
| 2 | 7.4055 | 8.3482 |

The gap is 8.3482 − (7.4055) = 0.9427 eV.

#### r²SCAN+U at U = 4 eV

```
ENCUT = 500
LASPH = True
LMAXMIX = 6
EDIFF = 5.9999999999999995e-05
ISMEAR = 0
SIGMA = 0.03
ISPIN = 2
LDAU = True
LDAUTYPE = 2
LDAUL = -1 -1 2 -1 2
LDAUU = 0 0 4 0 4
LDAUJ = 0 0 0 0 0
METAGGA = R2SCAN
ISTART = 0
ICHARG = 2
```

```
DAV:  30    -0.706054649318E+03   -0.12406E-03   -0.36132E-04  2984   0.890E-02    0.284E-02
DAV:  31    -0.706054685228E+03   -0.35910E-04   -0.47758E-04  2736   0.974E-02
   1 F= -.70605469E+03 E0= -.70605469E+03  d E =-.694166E-51  mag=    16.0000

 magnetization (x)
# of ion       s       p       d       f       tot
   41        0.012   0.016   2.722   0.000   2.750
   42        0.013   0.016   2.729   0.000   2.758
   43        0.010   0.014   2.719   0.000   2.743
   44        0.011   0.015   2.741   0.001   2.768
   49       -0.019  -0.015  -1.437   0.002  -1.469
   50       -0.001  -0.005   0.188  -0.000   0.181
   51        0.006   0.001   0.817   0.000   0.825
   52       -0.004  -0.003   0.089   0.000   0.083
   53        0.011   0.008   1.579   0.001   1.599
   54        0.007   0.005   0.789  -0.000   0.802
   55       -0.019  -0.015  -1.400   0.001  -1.432
   56       -0.002  -0.004   0.037   0.000   0.031
   57        0.007  -0.000   0.862   0.000   0.869
   58       -0.004  -0.002   0.127   0.000   0.122
   59        0.010   0.005   1.475   0.001   1.490
   60        0.007   0.006   0.795  -0.000   0.808
```

| Spin | Highest filled level (eV) | Lowest empty level (eV) |
| --- | --- | --- |
| 1 | 6.9295 | 8.7401 |
| 2 | 7.0082 | 8.7946 |

The gap is 8.7401 − (7.0082) = 1.7319 eV.

#### r²SCAN+U at U = 6 eV

```
DAV:  19    -0.682341972419E+03   -0.67647E-04   -0.24930E-04  2496   0.804E-02    0.197E-02
DAV:  20    -0.682342025114E+03   -0.52696E-04   -0.17803E-04  2200   0.698E-02
   1 F= -.68234203E+03 E0= -.68234203E+03  d E =-.382108E-35  mag=    16.0000

 magnetization (x)
# of ion       s       p       d       f       tot
   41        0.012   0.016   2.747   0.000   2.776
   42        0.013   0.016   2.753   0.000   2.783
   43        0.010   0.014   2.744   0.000   2.768
   44        0.011   0.016   2.764   0.001   2.791
   49       -0.028  -0.022  -1.890   0.001  -1.939
   50       -0.002  -0.007   0.128  -0.000   0.119
   51        0.008   0.001   0.917   0.000   0.927
   52       -0.006  -0.003   0.084  -0.000   0.075
   53        0.019   0.014   1.970   0.002   2.005
   54        0.008   0.005   0.821  -0.000   0.835
   55       -0.028  -0.022  -1.880   0.000  -1.930
   56       -0.003  -0.004   0.032  -0.000   0.025
   57        0.008   0.000   0.949   0.000   0.958
   58       -0.005  -0.002   0.107   0.000   0.100
   59        0.017   0.011   1.892   0.002   1.922
   60        0.008   0.006   0.829  -0.000   0.843
```

| Spin | Highest filled level (eV) | Lowest empty level (eV) |
| --- | --- | --- |
| 1 | 6.6134 | 8.6117 |
| 2 | 6.6974 | 9.1192 |

The gap is 8.6117 − (6.6974) = 1.9143 eV.

#### r²SCAN+U at U = 8 eV

```
DAV:  25    -0.660826544646E+03   -0.76112E-04   -0.44717E-04  2896   0.805E-02    0.135E-02
DAV:  26    -0.660826582617E+03   -0.37971E-04   -0.15174E-04  2232   0.667E-02
   1 F= -.66082658E+03 E0= -.66082658E+03  d E =-.139680E-14  mag=    16.0000

 magnetization (x)
# of ion       s       p       d       f       tot
   41        0.012   0.016   2.766   0.000   2.794
   42        0.013   0.016   2.772   0.000   2.801
   43        0.010   0.014   2.763   0.000   2.788
   44        0.011   0.016   2.780   0.001   2.808
   49       -0.035  -0.028  -2.198  -0.001  -2.262
   50       -0.002  -0.006   0.096  -0.000   0.087
   51        0.007   0.001   0.920   0.000   0.929
   52       -0.006  -0.004   0.073  -0.000   0.062
   53        0.025   0.023   2.282   0.003   2.333
   54        0.008   0.004   0.834  -0.000   0.846
   55       -0.036  -0.029  -2.204  -0.001  -2.269
   56       -0.002  -0.004   0.038  -0.000   0.032
   57        0.008   0.001   0.945   0.001   0.953
   58       -0.006  -0.003   0.089  -0.000   0.079
   59        0.024   0.019   2.235   0.003   2.281
   60        0.008   0.004   0.841  -0.000   0.853
```

| Spin | Highest filled level (eV) | Lowest empty level (eV) |
| --- | --- | --- |
| 1 | 6.3597 | 8.5705 |
| 2 | 6.4738 | 9.1602 |

The gap is 8.5705 − (6.4738) = 2.0967 eV.

#### r²SCAN+U at U = 10 eV

```
DAV:  27    -0.641174064452E+03   -0.14682E-03   -0.87896E-04  3544   0.110E-01    0.185E-02
DAV:  28    -0.641174110795E+03   -0.46343E-04   -0.15134E-04  2472   0.662E-02
   1 F= -.64117411E+03 E0= -.64117411E+03  d E =-.332788E-22  mag=    16.0000

 magnetization (x)
# of ion       s       p       d       f       tot
   41        0.012   0.016   2.781   0.000   2.809
   42        0.013   0.016   2.785   0.000   2.815
   43        0.010   0.014   2.778   0.000   2.803
   44        0.011   0.016   2.792   0.001   2.820
   49       -0.040  -0.034  -2.430  -0.002  -2.505
   50       -0.002  -0.005   0.076  -0.000   0.069
   51        0.005   0.001   0.898   0.000   0.905
   52       -0.007  -0.005   0.066  -0.001   0.054
   53        0.031   0.030   2.513   0.004   2.578
   54        0.008   0.003   0.849   0.000   0.861
   55       -0.041  -0.034  -2.442  -0.002  -2.520
   56       -0.002  -0.003   0.037  -0.000   0.032
   57        0.006   0.000   0.902   0.001   0.908
   58       -0.007  -0.004   0.079  -0.000   0.068
   59        0.031   0.028   2.492   0.004   2.554
   60        0.008   0.003   0.856   0.000   0.868
```

| Spin | Highest filled level (eV) | Lowest empty level (eV) |
| --- | --- | --- |
| 1 | 6.3445 | 8.6597 |
| 2 | 6.4517 | 9.2014 |

The gap is 8.6597 − (6.4517) = 2.2080 eV.

#### HSE06

```
ENCUT = 500
LASPH = True
LMAXMIX = 6
EDIFF = 0.00023999999999999998
ISMEAR = 0
SIGMA = 0.03
ISPIN = 2
GGA = PE
LHFCALC = True
HFSCREEN = 0.20787
PRECFOCK = Fast
ISTART = 1
ICHARG = 0
```

```
DAV:  27    -0.555512567550E+03   -0.26029E-03   -0.66347E-04  2112   0.863E-02    0.115E-01
DAV:  28    -0.555512788986E+03   -0.22144E-03   -0.49309E-04  1776   0.845E-02
   1 F= -.55551279E+03 E0= -.55551279E+03  d E =-.409502E-31  mag=    16.0000

 magnetization (x)
# of ion       s       p       d       f       tot
   41        0.010   0.015   2.692   0.000   2.717
   42        0.011   0.015   2.699   0.000   2.726
   43        0.009   0.013   2.694   0.000   2.716
   44        0.009   0.014   2.707   0.001   2.731
   49       -0.006  -0.006  -0.526   0.001  -0.537
   50        0.001  -0.002   0.293   0.000   0.293
   51        0.000  -0.001   0.327   0.001   0.327
   52       -0.001  -0.001   0.198   0.001   0.196
   53        0.005   0.004   1.188   0.000   1.198
   54        0.002   0.001   0.402  -0.000   0.405
   55       -0.005  -0.005  -0.409   0.001  -0.418
   56        0.000  -0.001   0.160   0.000   0.160
   57        0.002  -0.000   0.435   0.001   0.437
   58       -0.001  -0.000   0.200   0.001   0.199
   59        0.004   0.002   1.104   0.000   1.110
   60        0.002   0.001   0.420  -0.000   0.424
```

| Spin | Highest filled level (eV) | Lowest empty level (eV) |
| --- | --- | --- |
| 1 | 6.8545 | 8.5183 |
| 2 | 6.8833 | 8.4247 |

The gap is 8.4247 − (6.8833) = 1.5414 eV.

#### Matching

The gap matches HSE06's at U = 2 + 2 × (1.5414 − 0.9427) / (1.7319 − 0.9427) = 3.52 eV. Between those runs, 0.1 eV of gap is worth 0.25 eV of U.

The gap reaches half of HSE06's at U = 0 + 2 × (0.7707 − 0.4841) / (0.9427 − 0.4841) = 1.25 eV. No shell that gets a U is given a lower one, so that the crystal stays clearly an insulator, as it is in HSE06.

Cr's mean moment is 2.6980 μB in HSE06, and 2.6937 and 2.7277 at U = 2 and 4 eV. So U = 2 + 2 × (2.6980 − 2.6937) / (2.7277 − 2.6937) = 2.25 eV. Atom by atom the same working gives 2.29, 2.24, 2.48, 2.00, and those that match have a standard deviation of 0.17 eV. The moment changes by 0.0170 μB per eV there, so its last printed digit is worth 0.06 eV. In quadrature these give ± 0.18 eV, which is numerical only.

Ru's mean moment is 0.4718 μB in HSE06, and 0.3580 and 0.5433 at U = 0 and 2 eV. So U = 0 + 2 × (0.4718 − 0.3580) / (0.5433 − 0.3580) = 1.23 eV. Atom by atom the same working gives 1.31, none, 0.95, 1.24, 1.43, 1.02, 1.21, 1.36, 1.17, 1.07, 1.42, 0.96, and those that match have a standard deviation of 0.17 eV. The moment changes by 0.0926 μB per eV there, so its last printed digit is worth 0.01 eV. In quadrature these give ± 0.17 eV, which is numerical only.

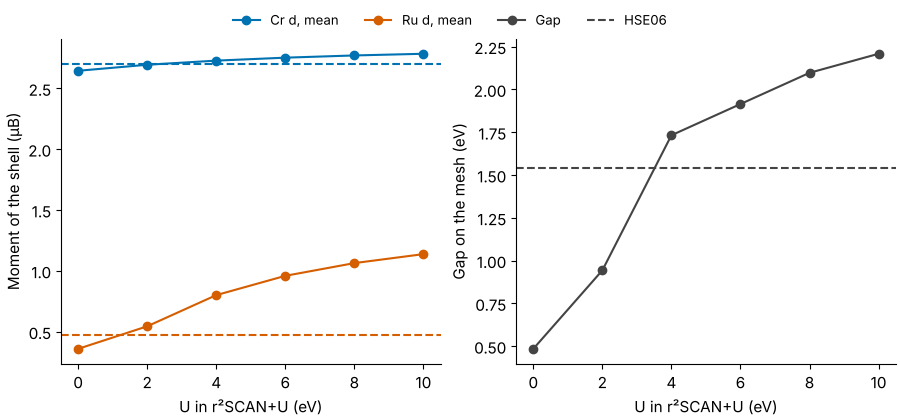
The open shell's moment (left) and the gap (right) in r²SCAN+U against U. The dashed lines are HSE06's values on the same cell and k-mesh.

### Linear response

The exact energy is straight between whole numbers of electrons, and a semilocal functional's is curved. DFT+U assumes that the same should hold for one shell. Linear response measures that curvature. The levels of one atom's shell are lowered by a small amount α, and the shell's electrons N are counted. With the density held the answer is χ₀ = dN/dα, which comes from the orbitals mixing anew, and in a metal also from their refilling. Once the density is self-consistent it is χ, which the electrons' repulsion has made smaller. Then U = 1/χ − 1/χ₀. In VASP the shift is LDAUTYPE = 3, whose LDAUU and LDAUJ lower the two spins' levels. It can't be joined with a U, so the state that answers is plain r²SCAN's. A meta-GGA's potential depends on the kinetic-energy density too, so that is held along with the density. The occupation matrices are held with them, which is why the bare count is read from the table of charges. Only the shifted atom's own answer is inverted, and not the matrix over all sites.

#### Cr (atom 44), in a cell of 60 atoms

The cell is the primitive one, which puts the shifted atom's nearest image 8.58 Å away, and the k-mesh is 2×2×2. The shifted atom is made a species of its own, so these outputs number the ions anew, with it as ion 1. Of the other Cr, ion 58 lies 4.5 Å from it, ion 59 lies 3.43 Å from it, ion 60 lies 3.2 Å from it.

The main lines of the ground state's input and its cycles, both from its last start if it needed several, the shell's occupation matrix for each spin, and the charges and moments:

```
ENCUT = 500
LASPH = True
LMAXMIX = 6
EDIFF = 1.2e-06
ISMEAR = 0
SIGMA = 0.03
ISPIN = 2
METAGGA = R2SCAN
LDAU = True
LDAUTYPE = 3
LDAUL = 2 -1 -1 -1 -1 2
LDAUU = 0 0 0 0 0 0
LDAUJ = 0 0 0 0 0 0
ISTART = 0
ICHARG = 2
```

```
       N       E                     dE             d eps       ncg     rms          rms(c)
DAV:   1     0.109217198922E+05    0.10922E+05   -0.26917E+05 11424   0.206E+03
DAV:   2     0.104540410866E+04   -0.98763E+04   -0.95096E+04 10984   0.108E+03
DAV:   3    -0.766218001409E+03   -0.18116E+04   -0.16789E+04 18600   0.415E+02
DAV:   4    -0.102415643364E+04   -0.25794E+03   -0.23991E+03 20856   0.243E+02
DAV:   5    -0.107063685496E+04   -0.46480E+02   -0.42941E+02 21184   0.724E+01
DAV:   6    -0.108174205274E+04   -0.11105E+02   -0.10295E+02 20968   0.465E+01    0.727E+01
DAV:   7    -0.764006138246E+03    0.31774E+03   -0.24946E+02 18528   0.735E+01    0.369E+01
DAV:   8    -0.756832984929E+03    0.71732E+01   -0.10732E+02 19904   0.429E+01    0.250E+01
DAV:   9    -0.759305011554E+03   -0.24720E+01   -0.15731E+01 19968   0.197E+01    0.200E+01
DAV:  10    -0.760193878327E+03   -0.88887E+00   -0.42156E+00 20400   0.942E+00    0.126E+01
DAV:  11    -0.760948440238E+03   -0.75456E+00   -0.24840E+00 19960   0.681E+00    0.419E+00
DAV:  12    -0.761036056573E+03   -0.87616E-01   -0.66582E-01 19712   0.484E+00    0.220E+00
DAV:  13    -0.761045403606E+03   -0.93470E-02   -0.25476E-01 20560   0.245E+00    0.121E+00
DAV:  14    -0.761049769965E+03   -0.43664E-02   -0.54979E-02 20744   0.115E+00    0.931E-01
DAV:  15    -0.761050587676E+03   -0.81771E-03   -0.17659E-02 20904   0.560E-01    0.787E-01
DAV:  16    -0.761050604426E+03   -0.16751E-04   -0.88383E-03 20480   0.415E-01    0.571E-01
DAV:  17    -0.761050428957E+03    0.17547E-03   -0.43292E-03 20864   0.280E-01    0.263E-01
DAV:  18    -0.761050214738E+03    0.21422E-03   -0.21265E-03 20104   0.199E-01    0.170E-01
DAV:  19    -0.761050102104E+03    0.11263E-03   -0.11209E-03 20544   0.113E-01    0.133E-01
DAV:  20    -0.761049989088E+03    0.11302E-03   -0.66234E-04 20872   0.893E-02    0.943E-02
DAV:  21    -0.761049865969E+03    0.12312E-03   -0.41199E-04 20232   0.670E-02    0.421E-02
DAV:  22    -0.761049906246E+03   -0.40277E-04   -0.26410E-04 18720   0.615E-02    0.537E-02
DAV:  23    -0.761049762825E+03    0.14342E-03   -0.15716E-04 18920   0.369E-02    0.175E-02
DAV:  24    -0.761049906508E+03   -0.14368E-03   -0.92073E-05 16344   0.346E-02    0.907E-02
DAV:  25    -0.761049964027E+03   -0.57519E-04   -0.49041E-05 13792   0.205E-02    0.141E-01
DAV:  26    -0.761049989475E+03   -0.25449E-04   -0.30374E-05 12264   0.168E-02    0.161E-01
DAV:  27    -0.761049947702E+03    0.41773E-04   -0.19741E-05 10696   0.147E-02    0.135E-01
DAV:  28    -0.761049910498E+03    0.37204E-04   -0.13343E-05 10648   0.125E-02    0.112E-01
DAV:  29    -0.761049905238E+03    0.52601E-05   -0.82241E-06 10048   0.102E-02    0.111E-01
DAV:  30    -0.761049928201E+03   -0.22963E-04   -0.52735E-06  9688   0.890E-03    0.129E-01
DAV:  31    -0.761049874088E+03    0.54113E-04   -0.42786E-06  9424   0.788E-03    0.950E-02
DAV:  32    -0.761049857698E+03    0.16390E-04   -0.24525E-06  9176   0.801E-03    0.849E-02
DAV:  33    -0.761049832616E+03    0.25081E-04   -0.21211E-06  9112   0.624E-03    0.714E-02
DAV:  34    -0.761049837799E+03   -0.51823E-05   -0.96017E-07  8680   0.705E-03    0.755E-02
DAV:  35    -0.761049823944E+03    0.13855E-04   -0.70475E-07  8512   0.521E-03    0.668E-02
DAV:  36    -0.761049823739E+03    0.20428E-06   -0.57860E-07  8512   0.637E-03
   1 F= -.76104982E+03 E0= -.76104982E+03  d E =-.800909E-22  mag=    16.0000
```

```
spin component  1
  0.4818  0.0019  0.2542 -0.0534 -0.1765
  0.0019  0.4086 -0.0014  0.2968 -0.0467
  0.2542 -0.0014  0.7212  0.0311  0.1164
 -0.0534  0.2968  0.0311  0.6843  0.0027
 -0.1765 -0.0467  0.1164  0.0027  0.7987
spin component  2
  0.1095  0.0023 -0.0444  0.0046  0.0321
  0.0023  0.1198 -0.0003 -0.0486  0.0099
 -0.0444 -0.0003  0.0691 -0.0025 -0.0207
  0.0046 -0.0486 -0.0025  0.0702 -0.0028
  0.0321  0.0099 -0.0207 -0.0028  0.0553
```

```
 total charge
# of ion       s       p       d       f       tot
    1        2.082   6.113   3.493   0.025  11.714
   58        2.085   6.120   3.492   0.026  11.723
   59        2.086   6.118   3.495   0.026  11.724
   60        2.079   6.105   3.479   0.024  11.687

 magnetization (x)
# of ion       s       p       d       f       tot
    1        0.010   0.015   2.658   0.000   2.684
   58        0.011   0.015   2.634   0.000   2.660
   59        0.012   0.015   2.639   0.000   2.667
   60        0.010   0.013   2.645   0.000   2.669
```

The two traces add to 3.0946 + 0.4239 = 3.5185 d electrons. The table of charges is a slightly different projection, and has 3.493. A run with the density held has this input, and a self-consistent one ICHARG = 1 in place of 11:

```
ENCUT = 500
LASPH = True
LMAXMIX = 6
EDIFF = 1.2e-06
ISMEAR = 0
SIGMA = 0.03
ISPIN = 2
METAGGA = R2SCAN
LDAU = True
LDAUTYPE = 3
LDAUL = 2 -1 -1 -1 -1 2
LDAUU = 0.1 0.0 0.0 0.0 0.0 0.0
LDAUJ = 0.1 0.0 0.0 0.0 0.0 0.0
ISTART = 1
ICHARG = 11
```

With the density held, and LDAUU = 0 and LDAUJ = 0, which should give back the ground state:

```
DAV:   5    -0.761049818982E+03   -0.33411E-07   -0.33615E-07  6808   0.392E-03
DAV:   6    -0.761049819014E+03   -0.31898E-07   -0.32094E-07  6736   0.510E-03
   1 F= -.76104982E+03 E0= -.76104982E+03  d E =-.939004E-17  mag=    16.0000

 total charge
# of ion       s       p       d       f       tot
    1        2.082   6.113   3.493   0.025  11.714
   58        2.085   6.120   3.492   0.026  11.723
   59        2.086   6.118   3.495   0.026  11.724
   60        2.079   6.105   3.479   0.024  11.687

 magnetization (x)
# of ion       s       p       d       f       tot
    1        0.010   0.015   2.658   0.000   2.684
   58        0.011   0.015   2.634   0.000   2.660
   59        0.012   0.015   2.639   0.000   2.667
   60        0.010   0.013   2.645   0.000   2.669
```

With the density held, and LDAUU = 0.1 and LDAUJ = 0.1:

```
DAV:   5    -0.761402832913E+03   -0.18827E-06   -0.18845E-06  7088   0.100E-02
DAV:   6    -0.761402833056E+03   -0.14241E-06   -0.14244E-06  6800   0.854E-03
   1 F= -.76140283E+03 E0= -.76140283E+03  d E =-.151759E-15  mag=    16.0000

 total charge
# of ion       s       p       d       f       tot
    1        2.082   6.113   3.516   0.025  11.737
   58        2.085   6.120   3.492   0.026  11.723
   59        2.086   6.118   3.494   0.026  11.724
   60        2.079   6.105   3.479   0.024  11.686

 magnetization (x)
# of ion       s       p       d       f       tot
    1        0.010   0.014   2.665   0.000   2.690
   58        0.011   0.015   2.634   0.000   2.660
   59        0.012   0.015   2.639   0.000   2.666
   60        0.010   0.013   2.645   0.000   2.669
```

With the density held, and LDAUU = -0.1 and LDAUJ = -0.1:

```
DAV:   5    -0.760699100010E+03   -0.18689E-06   -0.18639E-06  7088   0.100E-02
DAV:   6    -0.760699100151E+03   -0.14128E-06   -0.14134E-06  6784   0.837E-03
   1 F= -.76069910E+03 E0= -.76069910E+03  d E =-.664181E-18  mag=    16.0000

 total charge
# of ion       s       p       d       f       tot
    1        2.082   6.113   3.471   0.026  11.691
   58        2.085   6.120   3.492   0.026  11.723
   59        2.086   6.118   3.495   0.026  11.725
   60        2.079   6.105   3.479   0.024  11.687

 magnetization (x)
# of ion       s       p       d       f       tot
    1        0.010   0.015   2.652   0.000   2.677
   58        0.011   0.015   2.634   0.000   2.660
   59        0.012   0.015   2.640   0.000   2.667
   60        0.010   0.013   2.646   0.000   2.669
```

Self-consistent, with LDAUU = 0.1 and LDAUJ = 0.1:

```
DAV:   9    -0.761401895935E+03    0.10654E-05   -0.39101E-07  7488   0.600E-03    0.143E-03
DAV:  10    -0.761401895294E+03    0.64065E-06   -0.31116E-07  7432   0.416E-03
   1 F= -.76140190E+03 E0= -.76140190E+03  d E =-.354192E-17  mag=    16.0000

spin component  1
  0.4832  0.0022  0.2536 -0.0532 -0.1761
  0.0022  0.4098 -0.0016  0.2963 -0.0465
  0.2536 -0.0016  0.7220  0.0311  0.1161
 -0.0532  0.2963  0.0311  0.6851  0.0027
 -0.1761 -0.0465  0.1161  0.0027  0.7993
spin component  2
  0.1101  0.0023 -0.0447  0.0046  0.0323
  0.0023  0.1205 -0.0003 -0.0489  0.0099
 -0.0447 -0.0003  0.0695 -0.0025 -0.0208
  0.0046 -0.0489 -0.0025  0.0706 -0.0028
  0.0323  0.0099 -0.0208 -0.0028  0.0556
```

The traces are 3.0994 + 0.4263 = 3.5257.

Self-consistent, with LDAUU = -0.1 and LDAUJ = -0.1:

```
DAV:   9    -0.760698199595E+03    0.20932E-05   -0.37406E-07  7480   0.592E-03    0.144E-03
DAV:  10    -0.760698199360E+03    0.23510E-06   -0.28926E-07  7432   0.415E-03
   1 F= -.76069820E+03 E0= -.76069820E+03  d E =-.651632E-21  mag=    16.0000

spin component  1
  0.4803  0.0016  0.2549 -0.0535 -0.1770
  0.0016  0.4074 -0.0012  0.2973 -0.0470
  0.2549 -0.0012  0.7205  0.0311  0.1168
 -0.0535  0.2973  0.0311  0.6836  0.0027
 -0.1770 -0.0470  0.1168  0.0027  0.7981
spin component  2
  0.1089  0.0023 -0.0442  0.0046  0.0319
  0.0023  0.1192 -0.0004 -0.0484  0.0098
 -0.0442 -0.0004  0.0687 -0.0025 -0.0206
  0.0046 -0.0484 -0.0025  0.0698 -0.0027
  0.0319  0.0098 -0.0206 -0.0027  0.0549
```

The traces are 3.0899 + 0.4215 = 3.5114.

With the density held, and LDAUU = 0.05 and LDAUJ = 0.05:

```
DAV:   5    -0.761226036172E+03   -0.10307E-06   -0.10311E-06  6928   0.776E-03
DAV:   6    -0.761226036249E+03   -0.76427E-07   -0.76603E-07  6736   0.707E-03
   1 F= -.76122604E+03 E0= -.76122604E+03  d E =-.371369E-16  mag=    16.0000

 total charge
# of ion       s       p       d       f       tot
    1        2.082   6.113   3.505   0.025  11.725
   58        2.085   6.120   3.492   0.026  11.723
   59        2.086   6.118   3.494   0.026  11.724
   60        2.079   6.105   3.479   0.024  11.686

 magnetization (x)
# of ion       s       p       d       f       tot
    1        0.010   0.014   2.662   0.000   2.687
   58        0.011   0.015   2.634   0.000   2.660
   59        0.012   0.015   2.639   0.000   2.667
   60        0.010   0.013   2.645   0.000   2.669
```

With the density held, and LDAUU = -0.05 and LDAUJ = -0.05:

```
DAV:   5    -0.760874176017E+03   -0.10412E-06   -0.10416E-06  6832   0.770E-03
DAV:   6    -0.760874176094E+03   -0.77780E-07   -0.77612E-07  6736   0.713E-03
   1 F= -.76087418E+03 E0= -.76087418E+03  d E =-.245502E-17  mag=    16.0000

 total charge
# of ion       s       p       d       f       tot
    1        2.082   6.113   3.482   0.026  11.703
   58        2.085   6.120   3.492   0.026  11.723
   59        2.086   6.118   3.495   0.026  11.724
   60        2.079   6.105   3.479   0.024  11.687

 magnetization (x)
# of ion       s       p       d       f       tot
    1        0.010   0.015   2.655   0.000   2.680
   58        0.011   0.015   2.634   0.000   2.660
   59        0.012   0.015   2.640   0.000   2.667
   60        0.010   0.013   2.645   0.000   2.669
```

Self-consistent, with LDAUU = 0.05 and LDAUJ = 0.05:

```
DAV:   9    -0.761225704332E+03    0.20110E-05   -0.39224E-07  7416   0.600E-03    0.910E-04
DAV:  10    -0.761225704318E+03    0.13853E-07   -0.28937E-07  7408   0.436E-03
   1 F= -.76122570E+03 E0= -.76122570E+03  d E =-.446273E-18  mag=    16.0000

spin component  1
  0.4825  0.0020  0.2539 -0.0533 -0.1763
  0.0020  0.4092 -0.0015  0.2966 -0.0466
  0.2539 -0.0015  0.7216  0.0311  0.1162
 -0.0533  0.2966  0.0311  0.6847  0.0027
 -0.1763 -0.0466  0.1162  0.0027  0.7990
spin component  2
  0.1098  0.0023 -0.0445  0.0046  0.0322
  0.0023  0.1202 -0.0003 -0.0487  0.0099
 -0.0445 -0.0003  0.0693 -0.0025 -0.0208
  0.0046 -0.0487 -0.0025  0.0704 -0.0028
  0.0322  0.0099 -0.0208 -0.0028  0.0554
```

The traces are 3.0970 + 0.4251 = 3.5221.

Self-consistent, with LDAUU = -0.05 and LDAUJ = -0.05:

```
DAV:   9    -0.760873856634E+03    0.17681E-05   -0.40918E-07  7432   0.599E-03    0.848E-04
DAV:  10    -0.760873856112E+03    0.52270E-06   -0.29573E-07  7408   0.432E-03
   1 F= -.76087386E+03 E0= -.76087386E+03  d E =-.604668E-20  mag=    16.0000

spin component  1
  0.4811  0.0018  0.2546 -0.0534 -0.1768
  0.0018  0.4080 -0.0013  0.2971 -0.0469
  0.2546 -0.0013  0.7209  0.0311  0.1166
 -0.0534  0.2971  0.0311  0.6840  0.0027
 -0.1768 -0.0469  0.1166  0.0027  0.7984
spin component  2
  0.1092  0.0023 -0.0443  0.0046  0.0320
  0.0023  0.1195 -0.0004 -0.0485  0.0098
 -0.0443 -0.0004  0.0689 -0.0025 -0.0207
  0.0046 -0.0485 -0.0025  0.0700 -0.0027
  0.0320  0.0098 -0.0207 -0.0027  0.0551
```

The traces are 3.0924 + 0.4227 = 3.5151.

With the density held, and LDAUU = 0.1 and LDAUJ = -0.1:

```
DAV:   5    -0.761318039397E+03   -0.18621E-06   -0.18604E-06  7088   0.985E-03
DAV:   6    -0.761318039537E+03   -0.14054E-06   -0.14069E-06  6784   0.855E-03
   1 F= -.76131804E+03 E0= -.76131804E+03  d E =-.171283E-15  mag=    16.0000

 total charge
# of ion       s       p       d       f       tot
    1        2.082   6.113   3.500   0.025  11.721
   58        2.085   6.120   3.492   0.026  11.723
   59        2.086   6.118   3.494   0.026  11.724
   60        2.079   6.105   3.479   0.024  11.686

 magnetization (x)
# of ion       s       p       d       f       tot
    1        0.010   0.014   2.681   0.000   2.706
   58        0.011   0.015   2.634   0.000   2.660
   59        0.012   0.015   2.639   0.000   2.666
   60        0.010   0.013   2.645   0.000   2.669
```

With the density held, and LDAUU = -0.1 and LDAUJ = 0.1:

```
DAV:   5    -0.760783893526E+03   -0.18897E-06   -0.18879E-06  7088   0.102E-02
DAV:   6    -0.760783893670E+03   -0.14313E-06   -0.14309E-06  6800   0.836E-03
   1 F= -.76078389E+03 E0= -.76078389E+03  d E =-.582098E-18  mag=    16.0000

 total charge
# of ion       s       p       d       f       tot
    1        2.082   6.113   3.487   0.026  11.708
   58        2.085   6.120   3.492   0.026  11.723
   59        2.086   6.118   3.495   0.026  11.725
   60        2.079   6.105   3.479   0.024  11.687

 magnetization (x)
# of ion       s       p       d       f       tot
    1        0.010   0.015   2.636   0.000   2.661
   58        0.011   0.015   2.634   0.000   2.660
   59        0.012   0.015   2.640   0.000   2.667
   60        0.010   0.013   2.646   0.000   2.669
```

Self-consistent, with LDAUU = 0.1 and LDAUJ = -0.1:

```
DAV:   9    -0.761318208450E+03    0.96431E-06   -0.59628E-07  7672   0.710E-03    0.714E-04
DAV:  10    -0.761318208443E+03    0.64611E-08   -0.43405E-07  7480   0.603E-03
   1 F= -.76131821E+03 E0= -.76131821E+03  d E =-.283583E-17  mag=    16.0000

spin component  1
  0.4867  0.0028  0.2518 -0.0530 -0.1747
  0.0028  0.4126 -0.0021  0.2952 -0.0459
  0.2518 -0.0021  0.7239  0.0311  0.1151
 -0.0530  0.2952  0.0311  0.6866  0.0027
 -0.1747 -0.0459  0.1151  0.0027  0.8007
spin component  2
  0.1058  0.0020 -0.0429  0.0047  0.0310
  0.0020  0.1165 -0.0002 -0.0475  0.0093
 -0.0429 -0.0002  0.0668 -0.0026 -0.0200
  0.0047 -0.0475 -0.0026  0.0682 -0.0028
  0.0310  0.0093 -0.0200 -0.0028  0.0534
```

The traces are 3.1105 + 0.4107 = 3.5212.

Self-consistent, with LDAUU = -0.1 and LDAUJ = 0.1:

```
DAV:   9    -0.760784087176E+03    0.65179E-06   -0.58711E-07  7592   0.710E-03    0.646E-04
DAV:  10    -0.760784087124E+03    0.51892E-07   -0.44632E-07  7480   0.600E-03
   1 F= -.76078409E+03 E0= -.76078409E+03  d E =-.123947E-20  mag=    16.0000

spin component  1
  0.4769  0.0010  0.2566 -0.0537 -0.1783
  0.0010  0.4045 -0.0008  0.2984 -0.0476
  0.2566 -0.0008  0.7186  0.0311  0.1177
 -0.0537  0.2984  0.0311  0.6820  0.0027
 -0.1783 -0.0476  0.1177  0.0027  0.7967
spin component  2
  0.1133  0.0026 -0.0460  0.0045  0.0332
  0.0026  0.1233 -0.0005 -0.0498  0.0104
 -0.0460 -0.0005  0.0715 -0.0025 -0.0215
  0.0045 -0.0498 -0.0025  0.0723 -0.0027
  0.0332  0.0104 -0.0215 -0.0027  0.0572
```

The traces are 3.0787 + 0.4376 = 3.5163.

For shifts of ±0.1 eV, χ₀ = (3.516 − 3.471) / 0.2 = 0.22500 and χ = (3.5257 − 3.5114) / 0.2 = 0.07150 electrons per eV. So U = 1/χ − 1/χ₀ = 13.99 − 4.44 = 9.54 eV, which the rounding of the printed numbers leaves uncertain by 0.13.

The energy falls by Nα + χα²/2, so the last cycles' energies give the same quantities by another road: χ₀ = (2 × (-761.0498190) − (-761.4028331) − (-760.6991002)) / 0.1² = 0.22952, and χ = (2 × (-761.0498237) − (-761.4018953) − (-760.6981994)) / 0.1² = 0.04472. From these U = 18.01 eV.

For shifts of ±0.05 eV, χ₀ = (3.505 − 3.482) / 0.1 = 0.23000 and χ = (3.5221 − 3.5151) / 0.1 = 0.07000 electrons per eV. So U = 1/χ − 1/χ₀ = 14.29 − 4.35 = 9.94 eV, which the rounding of the printed numbers leaves uncertain by 0.27.

The energy falls by Nα + χα²/2, so the last cycles' energies give the same quantities by another road: χ₀ = (2 × (-761.0498190) − (-761.2260362) − (-760.8741761)) / 0.05² = 0.22973, and χ = (2 × (-761.0498237) − (-761.2257043) − (-760.8738561)) / 0.05² = -0.03482. These are too small to invert.

For Hund's J the two spins are counted apart. With the density held they are half the sum and half the difference of the charge and the moment.

| Run | Lowering of ↑ (eV) | Of ↓ (eV) | ↑ electrons | ↓ electrons |
| --- | --- | --- | --- | --- |
| bare | 0.1 | 0.1 | 3.0905 | 0.4255 |
| bare | -0.1 | -0.1 | 3.0615 | 0.4095 |
| bare | 0.1 | -0.1 | 3.0905 | 0.4095 |
| bare | -0.1 | 0.1 | 3.0615 | 0.4255 |
| screened | 0.1 | 0.1 | 3.0994 | 0.4263 |
| screened | -0.1 | -0.1 | 3.0899 | 0.4215 |
| screened | 0.1 | -0.1 | 3.1105 | 0.4107 |
| screened | -0.1 | 0.1 | 3.0787 | 0.4376 |

Half the sum of the two kinds of shift's slopes is the answer to ↑ alone, and half their difference that to ↓ alone. With a row for each spin that answers and a column for each that is shifted, χ₀ = [[0.1450, 0.0000], [0.0000, 0.0800]] and χ = [[0.1033, -0.0557], [-0.0552, 0.0793]]. Then f = χ⁻¹ − χ₀⁻¹ = [[8.64, 10.93], [10.83, 7.74]] eV, and J = (f↑↓ + f↓↑ − f↑↑ − f↓↓) / 4 = 1.35 eV. With no numerical error f↑↓ and f↓↑ would be equal. That formula weighs the two spins equally. Under opposite shifts they really change by a = 0.1590 and b = -0.1345 per eV, and with those weights J = −((f↑↑ − f↓↑)a + (f↑↓ − f↓↓)b) / (2(a − b)) = 1.33 eV. The latter is the one quoted, and moving the printed numbers at random by their rounding moves it by 0.051 eV.

#### Ru (atom 53), in a cell of 60 atoms

The cell is the primitive one, which puts the shifted atom's nearest image 8.58 Å away, and the k-mesh is 2×2×2. The shifted atom is made a species of its own, so these outputs number the ions anew, with it as ion 1. Of the other Ru, ion 50 lies 3.04 Å from it, ion 51 lies 5.08 Å from it, ion 52 lies 2.69 Å from it, ion 53 lies 2.7 Å from it, ion 54 lies 2.58 Å from it, ion 55 lies 3.22 Å from it, ion 56 lies 2.63 Å from it, ion 57 lies 4.57 Å from it, ion 58 lies 4.59 Å from it, ion 59 lies 6.21 Å from it, ion 60 lies 5.22 Å from it.

The main lines of the ground state's input and its cycles, both from its last start if it needed several, the shell's occupation matrix for each spin, and the charges and moments:

```
ENCUT = 500
LASPH = True
LMAXMIX = 6
EDIFF = 1.2e-06
ISMEAR = 0
SIGMA = 0.03
ISPIN = 2
METAGGA = R2SCAN
LDAU = True
LDAUTYPE = 3
LDAUL = 2 -1 -1 -1 -1 2
LDAUU = 0 0 0 0 0 0
LDAUJ = 0 0 0 0 0 0
ISTART = 0
ICHARG = 2
```

```
       N       E                     dE             d eps       ncg     rms          rms(c)
DAV:   1     0.109217198922E+05    0.10922E+05   -0.26917E+05 11424   0.206E+03
DAV:   2     0.104540410866E+04   -0.98763E+04   -0.95096E+04 10984   0.108E+03
DAV:   3    -0.766218001411E+03   -0.18116E+04   -0.16789E+04 18600   0.415E+02
DAV:   4    -0.102415643364E+04   -0.25794E+03   -0.23991E+03 20856   0.243E+02
DAV:   5    -0.107063685496E+04   -0.46480E+02   -0.42941E+02 21184   0.724E+01
DAV:   6    -0.108174205274E+04   -0.11105E+02   -0.10295E+02 20968   0.465E+01    0.727E+01
DAV:   7    -0.764006138247E+03    0.31774E+03   -0.24946E+02 18528   0.735E+01    0.369E+01
DAV:   8    -0.756832984930E+03    0.71732E+01   -0.10732E+02 19904   0.429E+01    0.250E+01
DAV:   9    -0.759305011554E+03   -0.24720E+01   -0.15731E+01 19968   0.197E+01    0.200E+01
DAV:  10    -0.760193878328E+03   -0.88887E+00   -0.42156E+00 20400   0.942E+00    0.126E+01
DAV:  11    -0.760948440238E+03   -0.75456E+00   -0.24840E+00 19960   0.681E+00    0.419E+00
DAV:  12    -0.761036056573E+03   -0.87616E-01   -0.66582E-01 19712   0.484E+00    0.220E+00
DAV:  13    -0.761045403606E+03   -0.93470E-02   -0.25476E-01 20560   0.245E+00    0.121E+00
DAV:  14    -0.761049769966E+03   -0.43664E-02   -0.54979E-02 20744   0.115E+00    0.931E-01
DAV:  15    -0.761050587677E+03   -0.81771E-03   -0.17659E-02 20904   0.560E-01    0.787E-01
DAV:  16    -0.761050604427E+03   -0.16750E-04   -0.88383E-03 20480   0.415E-01    0.571E-01
DAV:  17    -0.761050428958E+03    0.17547E-03   -0.43292E-03 20864   0.280E-01    0.263E-01
DAV:  18    -0.761050214738E+03    0.21422E-03   -0.21265E-03 20104   0.199E-01    0.170E-01
DAV:  19    -0.761050102105E+03    0.11263E-03   -0.11209E-03 20544   0.113E-01    0.133E-01
DAV:  20    -0.761049989088E+03    0.11302E-03   -0.66234E-04 20872   0.893E-02    0.943E-02
DAV:  21    -0.761049865969E+03    0.12312E-03   -0.41199E-04 20232   0.670E-02    0.421E-02
DAV:  22    -0.761049906247E+03   -0.40278E-04   -0.26410E-04 18720   0.615E-02    0.537E-02
DAV:  23    -0.761049762826E+03    0.14342E-03   -0.15716E-04 18920   0.369E-02    0.175E-02
DAV:  24    -0.761049906509E+03   -0.14368E-03   -0.92073E-05 16344   0.346E-02    0.907E-02
DAV:  25    -0.761049964027E+03   -0.57519E-04   -0.49041E-05 13792   0.205E-02    0.141E-01
DAV:  26    -0.761049989476E+03   -0.25449E-04   -0.30374E-05 12264   0.168E-02    0.161E-01
DAV:  27    -0.761049947702E+03    0.41773E-04   -0.19741E-05 10696   0.147E-02    0.135E-01
DAV:  28    -0.761049910498E+03    0.37204E-04   -0.13343E-05 10648   0.125E-02    0.112E-01
DAV:  29    -0.761049905239E+03    0.52599E-05   -0.82241E-06 10048   0.102E-02    0.111E-01
DAV:  30    -0.761049928202E+03   -0.22963E-04   -0.52735E-06  9688   0.890E-03    0.129E-01
DAV:  31    -0.761049874089E+03    0.54113E-04   -0.42786E-06  9424   0.788E-03    0.950E-02
DAV:  32    -0.761049857698E+03    0.16391E-04   -0.24525E-06  9176   0.801E-03    0.849E-02
DAV:  33    -0.761049832617E+03    0.25082E-04   -0.21210E-06  9112   0.624E-03    0.714E-02
DAV:  34    -0.761049837800E+03   -0.51829E-05   -0.96016E-07  8680   0.705E-03    0.755E-02
DAV:  35    -0.761049823944E+03    0.13855E-04   -0.70475E-07  8512   0.521E-03    0.668E-02
DAV:  36    -0.761049823740E+03    0.20429E-06   -0.57860E-07  8512   0.637E-03
   1 F= -.76104982E+03 E0= -.76104982E+03  d E =-.800908E-22  mag=    16.0000
```

```
spin component  1
  0.8004 -0.0201  0.0085  0.0700  0.0559
 -0.0201  0.7399  0.0499  0.0009  0.1446
  0.0085  0.0499  0.7720  0.0795 -0.0970
  0.0700  0.0009  0.0795  0.4075 -0.0258
  0.0559  0.1446 -0.0970 -0.0258  0.4894
spin component  2
  0.5183 -0.1728 -0.0779  0.0113 -0.0759
 -0.1728  0.6106  0.1070 -0.0031  0.0406
 -0.0779  0.1070  0.3545  0.0078  0.0015
  0.0113 -0.0031  0.0078  0.3489 -0.0064
 -0.0759  0.0406  0.0015 -0.0064  0.3343
```

```
 total charge
# of ion       s       p       d       f       tot
    1        2.145   6.202   5.324   0.057  13.728
   50        2.166   6.250   5.304   0.069  13.789
   51        2.143   6.192   5.318   0.051  13.703
   52        2.148   6.178   5.339   0.052  13.718
   53        2.143   6.157   5.348   0.048  13.695
   54        2.147   6.204   5.286   0.054  13.692
   55        2.168   6.253   5.305   0.069  13.795
   56        2.143   6.180   5.337   0.048  13.707
   57        2.149   6.169   5.345   0.050  13.713
   58        2.142   6.153   5.344   0.046  13.685
   59        2.147   6.206   5.338   0.058  13.748
   60        2.147   6.203   5.284   0.054  13.688

 magnetization (x)
# of ion       s       p       d       f       tot
    1        0.005   0.002   1.038   0.001   1.045
   50       -0.002  -0.002  -0.137   0.000  -0.141
   51        0.001  -0.001   0.262   0.001   0.263
   52       -0.000  -0.001   0.235   0.001   0.234
   53       -0.000  -0.001   0.237   0.001   0.237
   54        0.002  -0.000   0.296   0.000   0.297
   55       -0.002  -0.002  -0.120   0.000  -0.124
   56        0.001  -0.001   0.175   0.001   0.176
   57        0.001  -0.000   0.284   0.001   0.285
   58        0.000   0.000   0.269   0.001   0.270
   59        0.004   0.001   0.953   0.000   0.957
   60        0.002  -0.000   0.312   0.000   0.314
```

The two traces add to 3.2092 + 2.1666 = 5.3758 d electrons. The table of charges is a slightly different projection, and has 5.324. A run with the density held has this input, and a self-consistent one ICHARG = 1 in place of 11:

```
ENCUT = 500
LASPH = True
LMAXMIX = 6
EDIFF = 1.2e-06
ISMEAR = 0
SIGMA = 0.03
ISPIN = 2
METAGGA = R2SCAN
LDAU = True
LDAUTYPE = 3
LDAUL = 2 -1 -1 -1 -1 2
LDAUU = 0.1 0.0 0.0 0.0 0.0 0.0
LDAUJ = 0.1 0.0 0.0 0.0 0.0 0.0
ISTART = 1
ICHARG = 11
```

With the density held, and LDAUU = 0 and LDAUJ = 0, which should give back the ground state:

```
DAV:   5    -0.761049818982E+03   -0.33528E-07   -0.33615E-07  6808   0.392E-03
DAV:   6    -0.761049819014E+03   -0.31985E-07   -0.32095E-07  6736   0.510E-03
   1 F= -.76104982E+03 E0= -.76104982E+03  d E =-.939004E-17  mag=    16.0000

 total charge
# of ion       s       p       d       f       tot
    1        2.145   6.202   5.324   0.057  13.728
   50        2.166   6.250   5.304   0.069  13.789
   51        2.143   6.192   5.318   0.051  13.703
   52        2.148   6.178   5.339   0.052  13.718
   53        2.143   6.157   5.348   0.048  13.695
   54        2.147   6.204   5.286   0.054  13.692
   55        2.168   6.253   5.305   0.069  13.795
   56        2.143   6.180   5.337   0.048  13.707
   57        2.149   6.169   5.345   0.050  13.713
   58        2.142   6.153   5.344   0.046  13.685
   59        2.147   6.206   5.338   0.058  13.748
   60        2.147   6.203   5.284   0.054  13.688

 magnetization (x)
# of ion       s       p       d       f       tot
    1        0.005   0.002   1.038   0.001   1.045
   50       -0.002  -0.002  -0.137   0.000  -0.141
   51        0.001  -0.001   0.262   0.001   0.263
   52       -0.000  -0.001   0.235   0.001   0.234
   53       -0.000  -0.001   0.237   0.001   0.237
   54        0.002  -0.000   0.296   0.000   0.297
   55       -0.002  -0.002  -0.120   0.000  -0.124
   56        0.001  -0.001   0.175   0.001   0.176
   57        0.001  -0.000   0.284   0.001   0.285
   58        0.000   0.000   0.269   0.001   0.270
   59        0.004   0.001   0.953   0.000   0.957
   60        0.002  -0.000   0.312   0.000   0.314
```

With the density held, and LDAUU = 0.1 and LDAUJ = 0.1:

```
DAV:   5    -0.761590381156E+03   -0.24395E-06   -0.24380E-06  6984   0.118E-02
DAV:   6    -0.761590381336E+03   -0.18004E-06   -0.18037E-06  6808   0.100E-02
   1 F= -.76159038E+03 E0= -.76159038E+03  d E =-.113373E-16  mag=    16.0000

 total charge
# of ion       s       p       d       f       tot
    1        2.145   6.202   5.383   0.057  13.787
   50        2.166   6.250   5.303   0.069  13.787
   51        2.143   6.192   5.316   0.051  13.702
   52        2.148   6.178   5.331   0.052  13.710
   53        2.142   6.157   5.340   0.048  13.687
   54        2.147   6.204   5.277   0.054  13.683
   55        2.168   6.253   5.303   0.069  13.794
   56        2.143   6.180   5.329   0.048  13.700
   57        2.149   6.169   5.344   0.050  13.712
   58        2.142   6.153   5.343   0.046  13.684
   59        2.147   6.206   5.338   0.058  13.748
   60        2.147   6.203   5.283   0.054  13.687

 magnetization (x)
# of ion       s       p       d       f       tot
    1        0.005   0.002   1.022   0.001   1.030
   50       -0.002  -0.002  -0.137   0.000  -0.142
   51        0.001  -0.001   0.262   0.001   0.263
   52       -0.000  -0.001   0.242   0.001   0.241
   53       -0.000  -0.001   0.243   0.001   0.243
   54        0.002  -0.000   0.299   0.000   0.300
   55       -0.002  -0.002  -0.121   0.000  -0.125
   56        0.001  -0.001   0.178   0.001   0.179
   57        0.001  -0.000   0.284   0.001   0.285
   58        0.000   0.000   0.268   0.001   0.270
   59        0.004   0.001   0.952   0.000   0.957
   60        0.002  -0.000   0.312   0.000   0.314
```

With the density held, and LDAUU = -0.1 and LDAUJ = -0.1:

```
DAV:   5    -0.760515200447E+03   -0.24273E-06   -0.24274E-06  7000   0.118E-02
DAV:   6    -0.760515200627E+03   -0.17975E-06   -0.17969E-06  6872   0.994E-03
   1 F= -.76051520E+03 E0= -.76051520E+03  d E =-.762758E-17  mag=    16.0000

 total charge
# of ion       s       p       d       f       tot
    1        2.145   6.202   5.265   0.057  13.669
   50        2.166   6.250   5.306   0.069  13.791
   51        2.143   6.192   5.319   0.051  13.705
   52        2.148   6.178   5.346   0.052  13.725
   53        2.143   6.157   5.356   0.048  13.704
   54        2.147   6.204   5.295   0.054  13.701
   55        2.168   6.253   5.306   0.069  13.796
   56        2.143   6.180   5.344   0.048  13.715
   57        2.149   6.169   5.346   0.050  13.714
   58        2.142   6.153   5.345   0.046  13.686
   59        2.147   6.206   5.338   0.058  13.749
   60        2.147   6.203   5.285   0.054  13.688

 magnetization (x)
# of ion       s       p       d       f       tot
    1        0.005   0.002   1.053   0.001   1.060
   50       -0.002  -0.002  -0.137   0.000  -0.141
   51        0.001  -0.001   0.262   0.001   0.263
   52       -0.000  -0.001   0.228   0.001   0.228
   53       -0.000  -0.001   0.231   0.001   0.231
   54        0.002  -0.000   0.293   0.000   0.295
   55       -0.002  -0.002  -0.119   0.000  -0.123
   56        0.001  -0.001   0.172   0.001   0.173
   57        0.001  -0.000   0.284   0.001   0.285
   58        0.000   0.000   0.269   0.001   0.270
   59        0.004   0.001   0.953   0.000   0.957
   60        0.002  -0.000   0.312   0.000   0.314
```

Self-consistent, with LDAUU = 0.1 and LDAUJ = 0.1:

```
DAV:  10    -0.761587914779E+03    0.24421E-05   -0.58298E-07  7504   0.730E-03    0.783E-04
DAV:  11    -0.761587914768E+03    0.11336E-07   -0.44595E-07  7432   0.579E-03
   1 F= -.76158791E+03 E0= -.76158791E+03  d E =-.240542E-19  mag=    16.0000

spin component  1
  0.8008 -0.0202  0.0086  0.0699  0.0559
 -0.0202  0.7405  0.0498  0.0010  0.1444
  0.0086  0.0498  0.7726  0.0794 -0.0968
  0.0699  0.0010  0.0794  0.4084 -0.0258
  0.0559  0.1444 -0.0968 -0.0258  0.4903
spin component  2
  0.5208 -0.1717 -0.0779  0.0116 -0.0753
 -0.1717  0.6122  0.1066 -0.0031  0.0407
 -0.0779  0.1066  0.3569  0.0081  0.0008
  0.0116 -0.0031  0.0081  0.3503 -0.0066
 -0.0753  0.0407  0.0008 -0.0066  0.3359
```

The traces are 3.2126 + 2.1761 = 5.3887.

Self-consistent, with LDAUU = -0.1 and LDAUJ = -0.1:

```
DAV:  10    -0.760512745591E+03    0.13389E-05   -0.58621E-07  7528   0.728E-03    0.861E-04
DAV:  11    -0.760512745564E+03    0.27751E-07   -0.45210E-07  7432   0.582E-03
   1 F= -.76051275E+03 E0= -.76051275E+03  d E =-.106623E-19  mag=    16.0000

spin component  1
  0.8000 -0.0201  0.0085  0.0701  0.0560
 -0.0201  0.7393  0.0501  0.0008  0.1448
  0.0085  0.0501  0.7714  0.0797 -0.0973
  0.0701  0.0008  0.0797  0.4066 -0.0258
  0.0560  0.1448 -0.0973 -0.0258  0.4886
spin component  2
  0.5159 -0.1738 -0.0779  0.0111 -0.0765
 -0.1738  0.6089  0.1074 -0.0030  0.0405
 -0.0779  0.1074  0.3521  0.0075  0.0021
  0.0111 -0.0030  0.0075  0.3476 -0.0062
 -0.0765  0.0405  0.0021 -0.0062  0.3327
```

The traces are 3.2059 + 2.1572 = 5.3631.

With the density held, and LDAUU = 0.05 and LDAUJ = 0.05:

```
DAV:   5    -0.761319356644E+03   -0.13830E-06   -0.13820E-06  6880   0.894E-03
DAV:   6    -0.761319356750E+03   -0.10591E-06   -0.10585E-06  6808   0.719E-03
   1 F= -.76131936E+03 E0= -.76131936E+03  d E =-.103397E-16  mag=    16.0000

 total charge
# of ion       s       p       d       f       tot
    1        2.145   6.202   5.353   0.057  13.758
   50        2.166   6.250   5.303   0.069  13.788
   51        2.143   6.192   5.317   0.051  13.703
   52        2.148   6.178   5.335   0.052  13.714
   53        2.142   6.157   5.344   0.048  13.691
   54        2.147   6.204   5.282   0.054  13.687
   55        2.168   6.253   5.304   0.069  13.794
   56        2.143   6.180   5.333   0.048  13.703
   57        2.149   6.169   5.344   0.050  13.712
   58        2.142   6.153   5.343   0.046  13.685
   59        2.147   6.206   5.338   0.058  13.748
   60        2.147   6.203   5.284   0.054  13.687

 magnetization (x)
# of ion       s       p       d       f       tot
    1        0.005   0.002   1.030   0.001   1.038
   50       -0.002  -0.002  -0.137   0.000  -0.142
   51        0.001  -0.001   0.262   0.001   0.263
   52       -0.000  -0.001   0.238   0.001   0.238
   53       -0.000  -0.001   0.240   0.001   0.240
   54        0.002  -0.000   0.297   0.000   0.299
   55       -0.002  -0.002  -0.121   0.000  -0.125
   56        0.001  -0.001   0.176   0.001   0.177
   57        0.001  -0.000   0.284   0.001   0.285
   58        0.000   0.000   0.269   0.001   0.270
   59        0.004   0.001   0.952   0.000   0.957
   60        0.002  -0.000   0.312   0.000   0.314
```

With the density held, and LDAUU = -0.05 and LDAUJ = -0.05:

```
DAV:   5    -0.760781767374E+03   -0.13234E-06   -0.13268E-06  6856   0.900E-03
DAV:   6    -0.760781767475E+03   -0.10134E-06   -0.10120E-06  6808   0.693E-03
   1 F= -.76078177E+03 E0= -.76078177E+03  d E =-.848619E-17  mag=    16.0000

 total charge
# of ion       s       p       d       f       tot
    1        2.145   6.202   5.294   0.057  13.699
   50        2.166   6.250   5.305   0.069  13.790
   51        2.143   6.192   5.318   0.051  13.704
   52        2.148   6.178   5.343   0.052  13.721
   53        2.143   6.157   5.352   0.048  13.699
   54        2.147   6.204   5.291   0.054  13.697
   55        2.168   6.253   5.305   0.069  13.796
   56        2.143   6.180   5.340   0.048  13.711
   57        2.149   6.169   5.346   0.050  13.713
   58        2.142   6.153   5.344   0.046  13.686
   59        2.147   6.206   5.338   0.058  13.749
   60        2.147   6.203   5.284   0.054  13.688

 magnetization (x)
# of ion       s       p       d       f       tot
    1        0.005   0.002   1.045   0.001   1.053
   50       -0.002  -0.002  -0.137   0.000  -0.141
   51        0.001  -0.001   0.262   0.001   0.263
   52       -0.000  -0.001   0.231   0.001   0.231
   53       -0.000  -0.001   0.234   0.001   0.234
   54        0.002  -0.000   0.295   0.000   0.296
   55       -0.002  -0.002  -0.120   0.000  -0.124
   56        0.001  -0.001   0.173   0.001   0.174
   57        0.001  -0.000   0.284   0.001   0.285
   58        0.000   0.000   0.269   0.001   0.270
   59        0.004   0.001   0.953   0.000   0.957
   60        0.002  -0.000   0.312   0.000   0.314
```

Self-consistent, with LDAUU = 0.05 and LDAUJ = 0.05:

```
DAV:   9    -0.761318646999E+03    0.15283E-05   -0.54409E-07  7552   0.695E-03    0.904E-04
DAV:  10    -0.761318646197E+03    0.80133E-06   -0.41029E-07  7432   0.576E-03
   1 F= -.76131865E+03 E0= -.76131865E+03  d E =-.644184E-19  mag=    16.0000

spin component  1
  0.8006 -0.0202  0.0086  0.0699  0.0559
 -0.0202  0.7402  0.0499  0.0009  0.1445
  0.0086  0.0499  0.7723  0.0794 -0.0969
  0.0699  0.0009  0.0794  0.4079 -0.0258
  0.0559  0.1445 -0.0969 -0.0258  0.4898
spin component  2
  0.5196 -0.1723 -0.0779  0.0114 -0.0756
 -0.1723  0.6114  0.1068 -0.0031  0.0406
 -0.0779  0.1068  0.3557  0.0079  0.0011
  0.0114 -0.0031  0.0079  0.3496 -0.0065
 -0.0756  0.0406  0.0011 -0.0065  0.3351
```

The traces are 3.2108 + 2.1714 = 5.3822.

Self-consistent, with LDAUU = -0.05 and LDAUJ = -0.05:

```
DAV:   9    -0.760781062476E+03    0.11195E-05   -0.55123E-07  7552   0.698E-03    0.900E-04
DAV:  10    -0.760781062161E+03    0.31454E-06   -0.41152E-07  7480   0.580E-03
   1 F= -.76078106E+03 E0= -.76078106E+03  d E =-.442487E-19  mag=    16.0000

spin component  1
  0.8002 -0.0201  0.0085  0.0701  0.0559
 -0.0201  0.7396  0.0500  0.0009  0.1447
  0.0085  0.0500  0.7717  0.0796 -0.0971
  0.0701  0.0009  0.0796  0.4070 -0.0258
  0.0559  0.1447 -0.0971 -0.0258  0.4890
spin component  2
  0.5171 -0.1733 -0.0779  0.0112 -0.0762
 -0.1733  0.6097  0.1072 -0.0031  0.0406
 -0.0779  0.1072  0.3533  0.0077  0.0018
  0.0112 -0.0031  0.0077  0.3482 -0.0063
 -0.0762  0.0406  0.0018 -0.0063  0.3335
```

The traces are 3.2075 + 2.1618 = 5.3693.

With the density held, and LDAUU = 0.1 and LDAUJ = -0.1:

```
DAV:   5    -0.761157031068E+03   -0.24005E-06   -0.24012E-06  6992   0.118E-02
DAV:   6    -0.761157031246E+03   -0.17803E-06   -0.17775E-06  6872   0.989E-03
   1 F= -.76115703E+03 E0= -.76115703E+03  d E =-.138634E-16  mag=    16.0000

 total charge
# of ion       s       p       d       f       tot
    1        2.145   6.202   5.309   0.057  13.713
   50        2.166   6.250   5.304   0.069  13.789
   51        2.143   6.192   5.318   0.051  13.704
   52        2.148   6.178   5.346   0.052  13.724
   53        2.143   6.157   5.354   0.048  13.701
   54        2.147   6.204   5.289   0.054  13.695
   55        2.168   6.253   5.304   0.069  13.794
   56        2.143   6.180   5.339   0.048  13.710
   57        2.149   6.169   5.345   0.050  13.713
   58        2.142   6.153   5.344   0.046  13.685
   59        2.147   6.206   5.338   0.058  13.748
   60        2.147   6.203   5.284   0.054  13.688

 magnetization (x)
# of ion       s       p       d       f       tot
    1        0.005   0.002   1.096   0.001   1.104
   50       -0.002  -0.002  -0.139   0.000  -0.143
   51        0.001  -0.001   0.260   0.001   0.261
   52       -0.000  -0.001   0.227   0.001   0.227
   53       -0.000  -0.001   0.229   0.001   0.229
   54        0.002  -0.001   0.287   0.000   0.288
   55       -0.002  -0.002  -0.121   0.000  -0.126
   56        0.001  -0.001   0.168   0.001   0.168
   57        0.001  -0.000   0.283   0.001   0.284
   58        0.000   0.000   0.268   0.001   0.269
   59        0.004   0.001   0.952   0.000   0.957
   60        0.002  -0.000   0.311   0.000   0.313
```

With the density held, and LDAUU = -0.1 and LDAUJ = 0.1:

```
DAV:   5    -0.760948550535E+03   -0.24665E-06   -0.24642E-06  6992   0.119E-02
DAV:   6    -0.760948550716E+03   -0.18178E-06   -0.18231E-06  6808   0.101E-02
   1 F= -.76094855E+03 E0= -.76094855E+03  d E =-.622604E-17  mag=    16.0000

 total charge
# of ion       s       p       d       f       tot
    1        2.145   6.202   5.339   0.057  13.744
   50        2.166   6.250   5.305   0.069  13.789
   51        2.143   6.192   5.318   0.051  13.703
   52        2.148   6.178   5.332   0.052  13.711
   53        2.143   6.157   5.342   0.048  13.689
   54        2.147   6.204   5.284   0.054  13.689
   55        2.168   6.253   5.306   0.069  13.796
   56        2.143   6.180   5.333   0.048  13.704
   57        2.149   6.169   5.345   0.050  13.713
   58        2.142   6.153   5.344   0.046  13.685
   59        2.147   6.206   5.338   0.058  13.749
   60        2.147   6.203   5.284   0.054  13.688

 magnetization (x)
# of ion       s       p       d       f       tot
    1        0.005   0.002   0.978   0.001   0.986
   50       -0.002  -0.002  -0.135   0.000  -0.139
   51        0.001  -0.001   0.264   0.001   0.264
   52        0.000  -0.001   0.242   0.001   0.242
   53        0.000  -0.001   0.245   0.001   0.245
   54        0.002  -0.000   0.305   0.000   0.307
   55       -0.002  -0.002  -0.119   0.000  -0.123
   56        0.001  -0.001   0.182   0.001   0.183
   57        0.001  -0.000   0.285   0.001   0.286
   58        0.000   0.000   0.270   0.001   0.271
   59        0.004   0.001   0.953   0.001   0.957
   60        0.002  -0.000   0.313   0.000   0.315
```

Self-consistent, with LDAUU = 0.1 and LDAUJ = -0.1:

```
DAV:  11    -0.761159005172E+03    0.14129E-05   -0.53213E-07  7448   0.648E-03    0.110E-03
DAV:  12    -0.761159004914E+03    0.25892E-06   -0.38892E-07  7336   0.592E-03
   1 F= -.76115900E+03 E0= -.76115900E+03  d E =-.516526E-20  mag=    16.0000

spin component  1
  0.8053 -0.0195  0.0088  0.0686  0.0568
 -0.0195  0.7475  0.0471  0.0006  0.1407
  0.0088  0.0471  0.7794  0.0782 -0.0938
  0.0686  0.0006  0.0782  0.4204 -0.0257
  0.0568  0.1407 -0.0938 -0.0257  0.5039
spin component  2
  0.5053 -0.1794 -0.0783  0.0101 -0.0786
 -0.1794  0.5994  0.1102 -0.0026  0.0408
 -0.0783  0.1102  0.3429  0.0063  0.0046
  0.0101 -0.0026  0.0063  0.3410 -0.0048
 -0.0786  0.0408  0.0046 -0.0048  0.3248
```

The traces are 3.2565 + 2.1134 = 5.3699.

Self-consistent, with LDAUU = -0.1 and LDAUJ = 0.1:

```
DAV:  11    -0.760950651583E+03    0.13249E-05   -0.55209E-07  7432   0.627E-03    0.112E-03
DAV:  12    -0.760950651401E+03    0.18146E-06   -0.39363E-07  7312   0.608E-03
   1 F= -.76095065E+03 E0= -.76095065E+03  d E =-.451521E-20  mag=    16.0000

spin component  1
  0.7947 -0.0209  0.0080  0.0712  0.0546
 -0.0209  0.7316  0.0530  0.0012  0.1479
  0.0080  0.0530  0.7637  0.0805 -0.0998
  0.0712  0.0012  0.0805  0.3946 -0.0258
  0.0546  0.1479 -0.0998 -0.0258  0.4749
spin component  2
  0.5320 -0.1655 -0.0775  0.0126 -0.0727
 -0.1655  0.6221  0.1033 -0.0036  0.0408
 -0.0775  0.1033  0.3669  0.0095 -0.0021
  0.0126 -0.0036  0.0095  0.3571 -0.0081
 -0.0727  0.0408 -0.0021 -0.0081  0.3444
```

The traces are 3.1595 + 2.2225 = 5.3820.

For shifts of ±0.1 eV, χ₀ = (5.383 − 5.265) / 0.2 = 0.59000 and χ = (5.3887 − 5.3631) / 0.2 = 0.12800 electrons per eV. So U = 1/χ − 1/χ₀ = 7.81 − 1.69 = 6.12 eV, which the rounding of the printed numbers leaves uncertain by 0.04.

The energy falls by Nα + χα²/2, so the last cycles' energies give the same quantities by another road: χ₀ = (2 × (-761.0498190) − (-761.5903813) − (-760.5152006)) / 0.1² = 0.59439, and χ = (2 × (-761.0498237) − (-761.5879148) − (-760.5127456)) / 0.1² = 0.10129. From these U = 8.19 eV.

For shifts of ±0.05 eV, χ₀ = (5.353 − 5.294) / 0.1 = 0.59000 and χ = (5.3822 − 5.3693) / 0.1 = 0.12900 electrons per eV. So U = 1/χ − 1/χ₀ = 7.75 − 1.69 = 6.06 eV, which the rounding of the printed numbers leaves uncertain by 0.08.

The energy falls by Nα + χα²/2, so the last cycles' energies give the same quantities by another road: χ₀ = (2 × (-761.0498190) − (-761.3193567) − (-760.7817675)) / 0.05² = 0.59448, and χ = (2 × (-761.0498237) − (-761.3186462) − (-760.7810622)) / 0.05² = 0.02435. From these U = 39.38 eV.

For Hund's J the two spins are counted apart. With the density held they are half the sum and half the difference of the charge and the moment.

| Run | Lowering of ↑ (eV) | Of ↓ (eV) | ↑ electrons | ↓ electrons |
| --- | --- | --- | --- | --- |
| bare | 0.1 | 0.1 | 3.2025 | 2.1805 |
| bare | -0.1 | -0.1 | 3.1590 | 2.1060 |
| bare | 0.1 | -0.1 | 3.2025 | 2.1065 |
| bare | -0.1 | 0.1 | 3.1585 | 2.1805 |
| screened | 0.1 | 0.1 | 3.2126 | 2.1761 |
| screened | -0.1 | -0.1 | 3.2059 | 2.1572 |
| screened | 0.1 | -0.1 | 3.2565 | 2.1134 |
| screened | -0.1 | 0.1 | 3.1595 | 2.2225 |

Half the sum of the two kinds of shift's slopes is the answer to ↑ alone, and half their difference that to ↓ alone. With a row for each spin that answers and a column for each that is shifted, χ₀ = [[0.2188, -0.0012], [0.0012, 0.3713]] and χ = [[0.2592, -0.2258], [-0.2255, 0.3200]]. Then f = χ⁻¹ − χ₀⁻¹ = [[5.41, 7.03], [7.05, 5.39]] eV, and J = (f↑↓ + f↓↑ − f↑↑ − f↓↓) / 4 = 0.82 eV. With no numerical error f↑↓ and f↓↑ would be equal. That formula weighs the two spins equally. Under opposite shifts they really change by a = 0.4850 and b = -0.5455 per eV, and with those weights J = −((f↑↑ − f↓↑)a + (f↑↓ − f↓↓)b) / (2(a − b)) = 0.82 eV. The latter is the one quoted, and moving the printed numbers at random by their rounding moves it by 0.007 eV.

#### Ru (atom 55), in a cell of 60 atoms

The cell is the primitive one, which puts the shifted atom's nearest image 8.58 Å away, and the k-mesh is 2×2×2. The shifted atom is made a species of its own, so these outputs number the ions anew, with it as ion 1. Of the other Ru, ion 50 lies 6.24 Å from it, ion 51 lies 5.07 Å from it, ion 52 lies 2.54 Å from it, ion 53 lies 4.77 Å from it, ion 54 lies 3.22 Å from it, ion 55 lies 5.11 Å from it, ion 56 lies 2.57 Å from it, ion 57 lies 4.9 Å from it, ion 58 lies 2.55 Å from it, ion 59 lies 3.07 Å from it, ion 60 lies 2.56 Å from it.

The main lines of the ground state's input and its cycles, both from its last start if it needed several, the shell's occupation matrix for each spin, and the charges and moments:

```
ENCUT = 500
LASPH = True
LMAXMIX = 6
EDIFF = 1.2e-06
ISMEAR = 0
SIGMA = 0.03
ISPIN = 2
METAGGA = R2SCAN
LDAU = True
LDAUTYPE = 3
LDAUL = 2 -1 -1 -1 -1 2
LDAUU = 0 0 0 0 0 0
LDAUJ = 0 0 0 0 0 0
ISTART = 0
ICHARG = 2
```

```
       N       E                     dE             d eps       ncg     rms          rms(c)
DAV:   1     0.109217198922E+05    0.10922E+05   -0.26917E+05 11424   0.206E+03
DAV:   2     0.104540410866E+04   -0.98763E+04   -0.95096E+04 10984   0.108E+03
DAV:   3    -0.766218001410E+03   -0.18116E+04   -0.16789E+04 18600   0.415E+02
DAV:   4    -0.102415643363E+04   -0.25794E+03   -0.23991E+03 20856   0.243E+02
DAV:   5    -0.107063685496E+04   -0.46480E+02   -0.42941E+02 21184   0.724E+01
DAV:   6    -0.108174205274E+04   -0.11105E+02   -0.10295E+02 20968   0.465E+01    0.727E+01
DAV:   7    -0.764006138245E+03    0.31774E+03   -0.24946E+02 18528   0.735E+01    0.369E+01
DAV:   8    -0.756832984930E+03    0.71732E+01   -0.10732E+02 19904   0.429E+01    0.250E+01
DAV:   9    -0.759305011554E+03   -0.24720E+01   -0.15731E+01 19968   0.197E+01    0.200E+01
DAV:  10    -0.760193878328E+03   -0.88887E+00   -0.42156E+00 20400   0.942E+00    0.126E+01
DAV:  11    -0.760948440238E+03   -0.75456E+00   -0.24840E+00 19960   0.681E+00    0.419E+00
DAV:  12    -0.761036056573E+03   -0.87616E-01   -0.66582E-01 19712   0.484E+00    0.220E+00
DAV:  13    -0.761045403606E+03   -0.93470E-02   -0.25476E-01 20560   0.245E+00    0.121E+00
DAV:  14    -0.761049769965E+03   -0.43664E-02   -0.54979E-02 20744   0.115E+00    0.931E-01
DAV:  15    -0.761050587676E+03   -0.81771E-03   -0.17659E-02 20904   0.560E-01    0.787E-01
DAV:  16    -0.761050604427E+03   -0.16751E-04   -0.88383E-03 20480   0.415E-01    0.571E-01
DAV:  17    -0.761050428957E+03    0.17547E-03   -0.43292E-03 20864   0.280E-01    0.263E-01
DAV:  18    -0.761050214738E+03    0.21422E-03   -0.21265E-03 20104   0.199E-01    0.170E-01
DAV:  19    -0.761050102104E+03    0.11263E-03   -0.11209E-03 20544   0.113E-01    0.133E-01
DAV:  20    -0.761049989088E+03    0.11302E-03   -0.66234E-04 20872   0.893E-02    0.943E-02
DAV:  21    -0.761049865969E+03    0.12312E-03   -0.41199E-04 20232   0.670E-02    0.421E-02
DAV:  22    -0.761049906247E+03   -0.40278E-04   -0.26410E-04 18720   0.615E-02    0.537E-02
DAV:  23    -0.761049762826E+03    0.14342E-03   -0.15716E-04 18920   0.369E-02    0.175E-02
DAV:  24    -0.761049906508E+03   -0.14368E-03   -0.92073E-05 16344   0.346E-02    0.907E-02
DAV:  25    -0.761049964027E+03   -0.57519E-04   -0.49041E-05 13792   0.205E-02    0.141E-01
DAV:  26    -0.761049989476E+03   -0.25449E-04   -0.30374E-05 12264   0.168E-02    0.161E-01
DAV:  27    -0.761049947703E+03    0.41773E-04   -0.19741E-05 10696   0.147E-02    0.135E-01
DAV:  28    -0.761049910498E+03    0.37204E-04   -0.13343E-05 10648   0.125E-02    0.112E-01
DAV:  29    -0.761049905238E+03    0.52600E-05   -0.82241E-06 10048   0.102E-02    0.111E-01
DAV:  30    -0.761049928201E+03   -0.22963E-04   -0.52735E-06  9688   0.890E-03    0.129E-01
DAV:  31    -0.761049874089E+03    0.54113E-04   -0.42786E-06  9424   0.788E-03    0.950E-02
DAV:  32    -0.761049857698E+03    0.16390E-04   -0.24525E-06  9176   0.801E-03    0.849E-02
DAV:  33    -0.761049832616E+03    0.25082E-04   -0.21211E-06  9112   0.624E-03    0.714E-02
DAV:  34    -0.761049837799E+03   -0.51831E-05   -0.96017E-07  8680   0.705E-03    0.755E-02
DAV:  35    -0.761049823944E+03    0.13855E-04   -0.70475E-07  8512   0.521E-03    0.668E-02
DAV:  36    -0.761049823740E+03    0.20434E-06   -0.57859E-07  8512   0.637E-03
   1 F= -.76104982E+03 E0= -.76104982E+03  d E =-.800909E-22  mag=    16.0000
```

```
spin component  1
  0.6268 -0.1177 -0.0696  0.0199 -0.0053
 -0.1177  0.6457  0.0881 -0.0300  0.0677
 -0.0696  0.0881  0.5075  0.0404 -0.0292
  0.0199 -0.0300  0.0404  0.4157 -0.0218
 -0.0053  0.0677 -0.0292 -0.0218  0.4236
spin component  2
  0.6499 -0.1022 -0.0673  0.0181  0.0033
 -0.1022  0.6677  0.0865 -0.0366  0.0743
 -0.0673  0.0865  0.5446  0.0545 -0.0354
  0.0181 -0.0366  0.0545  0.4375 -0.0353
  0.0033  0.0743 -0.0354 -0.0353  0.4404
```

```
 total charge
# of ion       s       p       d       f       tot
    1        2.168   6.253   5.305   0.069  13.795
   50        2.166   6.250   5.304   0.069  13.789
   51        2.143   6.192   5.318   0.051  13.703
   52        2.148   6.178   5.339   0.052  13.718
   53        2.143   6.157   5.348   0.048  13.695
   54        2.145   6.202   5.324   0.057  13.728
   55        2.147   6.204   5.286   0.054  13.692
   56        2.143   6.180   5.337   0.048  13.707
   57        2.149   6.169   5.345   0.050  13.713
   58        2.142   6.153   5.344   0.046  13.685
   59        2.147   6.206   5.338   0.058  13.748
   60        2.147   6.203   5.284   0.054  13.688

 magnetization (x)
# of ion       s       p       d       f       tot
    1       -0.002  -0.002  -0.120   0.000  -0.124
   50       -0.002  -0.002  -0.137   0.000  -0.141
   51        0.001  -0.001   0.262   0.001   0.263
   52       -0.000  -0.001   0.235   0.001   0.234
   53       -0.000  -0.001   0.237   0.001   0.237
   54        0.005   0.002   1.038   0.001   1.045
   55        0.002  -0.000   0.296   0.000   0.297
   56        0.001  -0.001   0.175   0.001   0.176
   57        0.001  -0.000   0.284   0.001   0.285
   58        0.000   0.000   0.269   0.001   0.270
   59        0.004   0.001   0.953   0.000   0.957
   60        0.002  -0.000   0.312   0.000   0.314
```

The two traces add to 2.6193 + 2.7401 = 5.3594 d electrons. The table of charges is a slightly different projection, and has 5.305. A run with the density held has this input, and a self-consistent one ICHARG = 1 in place of 11:

```
ENCUT = 500
LASPH = True
LMAXMIX = 6
EDIFF = 1.2e-06
ISMEAR = 0
SIGMA = 0.03
ISPIN = 2
METAGGA = R2SCAN
LDAU = True
LDAUTYPE = 3
LDAUL = 2 -1 -1 -1 -1 2
LDAUU = 0.1 0.0 0.0 0.0 0.0 0.0
LDAUJ = 0.1 0.0 0.0 0.0 0.0 0.0
ISTART = 1
ICHARG = 11
```

With the density held, and LDAUU = 0 and LDAUJ = 0, which should give back the ground state:

```
DAV:   5    -0.761049818982E+03   -0.33673E-07   -0.33615E-07  6808   0.392E-03
DAV:   6    -0.761049819015E+03   -0.32218E-07   -0.32093E-07  6736   0.510E-03
   1 F= -.76104982E+03 E0= -.76104982E+03  d E =-.939004E-17  mag=    16.0000

 total charge
# of ion       s       p       d       f       tot
    1        2.168   6.253   5.305   0.069  13.795
   50        2.166   6.250   5.304   0.069  13.789
   51        2.143   6.192   5.318   0.051  13.703
   52        2.148   6.178   5.339   0.052  13.718
   53        2.143   6.157   5.348   0.048  13.695
   54        2.145   6.202   5.324   0.057  13.728
   55        2.147   6.204   5.286   0.054  13.692
   56        2.143   6.180   5.337   0.048  13.707
   57        2.149   6.169   5.345   0.050  13.713
   58        2.142   6.153   5.344   0.046  13.685
   59        2.147   6.206   5.338   0.058  13.748
   60        2.147   6.203   5.284   0.054  13.688

 magnetization (x)
# of ion       s       p       d       f       tot
    1       -0.002  -0.002  -0.120   0.000  -0.124
   50       -0.002  -0.002  -0.137   0.000  -0.141
   51        0.001  -0.001   0.262   0.001   0.263
   52       -0.000  -0.001   0.235   0.001   0.234
   53       -0.000  -0.001   0.237   0.001   0.237
   54        0.005   0.002   1.038   0.001   1.045
   55        0.002  -0.000   0.296   0.000   0.297
   56        0.001  -0.001   0.175   0.001   0.176
   57        0.001  -0.000   0.284   0.001   0.285
   58        0.000   0.000   0.269   0.001   0.270
   59        0.004   0.001   0.953   0.000   0.957
   60        0.002  -0.000   0.312   0.000   0.314
```

With the density held, and LDAUU = 0.1 and LDAUJ = 0.1:

```
DAV:   5    -0.761589239710E+03   -0.25591E-06   -0.25557E-06  6904   0.121E-02
DAV:   6    -0.761589239899E+03   -0.18877E-06   -0.18892E-06  6808   0.106E-02
   1 F= -.76158924E+03 E0= -.76158924E+03  d E =-.172511E-13  mag=    16.0000

 total charge
# of ion       s       p       d       f       tot
    1        2.168   6.253   5.374   0.069  13.864
   50        2.166   6.250   5.304   0.069  13.788
   51        2.143   6.192   5.317   0.051  13.703
   52        2.148   6.178   5.328   0.052  13.707
   53        2.143   6.157   5.347   0.048  13.694
   54        2.145   6.202   5.323   0.057  13.727
   55        2.147   6.204   5.286   0.054  13.692
   56        2.143   6.180   5.328   0.048  13.698
   57        2.149   6.169   5.344   0.050  13.712
   58        2.142   6.152   5.333   0.046  13.675
   59        2.147   6.206   5.336   0.058  13.746
   60        2.147   6.203   5.275   0.054  13.678

 magnetization (x)
# of ion       s       p       d       f       tot
    1       -0.002  -0.002  -0.118   0.000  -0.122
   50       -0.002  -0.002  -0.137   0.000  -0.141
   51        0.001  -0.001   0.262   0.001   0.263
   52       -0.000  -0.001   0.235   0.001   0.234
   53       -0.000  -0.001   0.237   0.001   0.237
   54        0.005   0.002   1.037   0.001   1.045
   55        0.002  -0.000   0.296   0.000   0.297
   56        0.001  -0.001   0.175   0.001   0.175
   57        0.001  -0.000   0.284   0.001   0.285
   58        0.000   0.000   0.269   0.001   0.270
   59        0.004   0.001   0.952   0.000   0.957
   60        0.002  -0.000   0.313   0.000   0.314
```

With the density held, and LDAUU = -0.1 and LDAUJ = -0.1:

```
DAV:   5    -0.760517380233E+03   -0.25719E-06   -0.25710E-06  6912   0.123E-02
DAV:   6    -0.760517380423E+03   -0.18982E-06   -0.18973E-06  6784   0.105E-02
   1 F= -.76051738E+03 E0= -.76051738E+03  d E =-.252774E-20  mag=    16.0000

 total charge
# of ion       s       p       d       f       tot
    1        2.168   6.253   5.235   0.070  13.725
   50        2.166   6.250   5.305   0.069  13.789
   51        2.143   6.192   5.318   0.051  13.704
   52        2.148   6.178   5.350   0.052  13.729
   53        2.143   6.157   5.349   0.048  13.696
   54        2.145   6.202   5.325   0.057  13.730
   55        2.147   6.204   5.287   0.054  13.693
   56        2.143   6.180   5.345   0.048  13.716
   57        2.149   6.169   5.346   0.050  13.714
   58        2.143   6.153   5.354   0.046  13.696
   59        2.147   6.206   5.341   0.058  13.751
   60        2.147   6.203   5.293   0.054  13.697

 magnetization (x)
# of ion       s       p       d       f       tot
    1       -0.002  -0.002  -0.122   0.000  -0.126
   50       -0.002  -0.002  -0.137   0.000  -0.141
   51        0.001  -0.001   0.262   0.001   0.263
   52       -0.000  -0.001   0.235   0.001   0.234
   53       -0.000  -0.001   0.237   0.001   0.237
   54        0.005   0.002   1.039   0.001   1.046
   55        0.002  -0.000   0.296   0.000   0.297
   56        0.001  -0.001   0.175   0.001   0.176
   57        0.001  -0.000   0.284   0.001   0.285
   58        0.000   0.000   0.268   0.001   0.270
   59        0.004   0.001   0.953   0.000   0.958
   60        0.002  -0.000   0.312   0.000   0.313
```

Self-consistent, with LDAUU = 0.1 and LDAUJ = 0.1:

```
DAV:  10    -0.761586276572E+03    0.21662E-05   -0.67967E-07  7528   0.761E-03    0.925E-04
DAV:  11    -0.761586276492E+03    0.80618E-07   -0.49248E-07  7456   0.625E-03
   1 F= -.76158628E+03 E0= -.76158628E+03  d E =-.923755E-19  mag=    16.0000

spin component  1
  0.6282 -0.1171 -0.0694  0.0199 -0.0050
 -0.1171  0.6470  0.0878 -0.0300  0.0679
 -0.0694  0.0878  0.5091  0.0405 -0.0295
  0.0199 -0.0300  0.0405  0.4170 -0.0220
 -0.0050  0.0679 -0.0295 -0.0220  0.4250
spin component  2
  0.6511 -0.1017 -0.0671  0.0182  0.0035
 -0.1017  0.6688  0.0862 -0.0366  0.0744
 -0.0671  0.0862  0.5459  0.0546 -0.0355
  0.0182 -0.0366  0.0546  0.4387 -0.0354
  0.0035  0.0744 -0.0355 -0.0354  0.4417
```

The traces are 2.6263 + 2.7462 = 5.3725.

Self-consistent, with LDAUU = -0.1 and LDAUJ = -0.1:

```
DAV:  10    -0.760514407002E+03    0.13219E-05   -0.66701E-07  7544   0.752E-03    0.993E-04
DAV:  11    -0.760514406784E+03    0.21874E-06   -0.48467E-07  7480   0.622E-03
   1 F= -.76051441E+03 E0= -.76051441E+03  d E =-.267691E-20  mag=    16.0000

spin component  1
  0.6255 -0.1183 -0.0697  0.0199 -0.0055
 -0.1183  0.6445  0.0884 -0.0300  0.0676
 -0.0697  0.0884  0.5059  0.0402 -0.0289
  0.0199 -0.0300  0.0402  0.4144 -0.0216
 -0.0055  0.0676 -0.0289 -0.0216  0.4222
spin component  2
  0.6487 -0.1027 -0.0675  0.0181  0.0031
 -0.1027  0.6665  0.0868 -0.0367  0.0742
 -0.0675  0.0868  0.5433  0.0545 -0.0353
  0.0181 -0.0367  0.0545  0.4363 -0.0351
  0.0031  0.0742 -0.0353 -0.0351  0.4390
```

The traces are 2.6125 + 2.7338 = 5.3463.

With the density held, and LDAUU = 0.05 and LDAUJ = 0.05:

```
DAV:   5    -0.761318660005E+03   -0.11933E-06   -0.11944E-06  6832   0.897E-03
DAV:   6    -0.761318660097E+03   -0.91619E-07   -0.91483E-07  6808   0.705E-03
   1 F= -.76131866E+03 E0= -.76131866E+03  d E =-.445791E-15  mag=    16.0000

 total charge
# of ion       s       p       d       f       tot
    1        2.168   6.253   5.339   0.069  13.829
   50        2.166   6.250   5.304   0.069  13.788
   51        2.143   6.192   5.317   0.051  13.703
   52        2.148   6.178   5.334   0.052  13.712
   53        2.143   6.157   5.347   0.048  13.695
   54        2.145   6.202   5.323   0.057  13.728
   55        2.147   6.204   5.286   0.054  13.692
   56        2.143   6.180   5.332   0.048  13.703
   57        2.149   6.169   5.344   0.050  13.712
   58        2.142   6.152   5.339   0.046  13.680
   59        2.147   6.206   5.337   0.058  13.747
   60        2.147   6.203   5.279   0.054  13.683

 magnetization (x)
# of ion       s       p       d       f       tot
    1       -0.002  -0.002  -0.119   0.000  -0.123
   50       -0.002  -0.002  -0.137   0.000  -0.141
   51        0.001  -0.001   0.262   0.001   0.263
   52       -0.000  -0.001   0.235   0.001   0.234
   53       -0.000  -0.001   0.237   0.001   0.237
   54        0.005   0.002   1.037   0.001   1.045
   55        0.002  -0.000   0.296   0.000   0.297
   56        0.001  -0.001   0.175   0.001   0.176
   57        0.001  -0.000   0.284   0.001   0.285
   58        0.000   0.000   0.269   0.001   0.270
   59        0.004   0.001   0.952   0.000   0.957
   60        0.002  -0.000   0.312   0.000   0.314
```

With the density held, and LDAUU = -0.05 and LDAUJ = -0.05:

```
DAV:   5    -0.760782723960E+03   -0.11787E-06   -0.11796E-06  6808   0.891E-03
DAV:   6    -0.760782724051E+03   -0.90338E-07   -0.90299E-07  6784   0.701E-03
   1 F= -.76078272E+03 E0= -.76078272E+03  d E =-.165591E-18  mag=    16.0000

 total charge
# of ion       s       p       d       f       tot
    1        2.168   6.253   5.270   0.070  13.760
   50        2.166   6.250   5.305   0.069  13.789
   51        2.143   6.192   5.318   0.051  13.704
   52        2.148   6.178   5.344   0.052  13.723
   53        2.143   6.157   5.349   0.048  13.696
   54        2.145   6.202   5.324   0.057  13.729
   55        2.147   6.204   5.287   0.054  13.692
   56        2.143   6.180   5.341   0.048  13.712
   57        2.149   6.169   5.346   0.050  13.713
   58        2.142   6.153   5.349   0.046  13.690
   59        2.147   6.206   5.339   0.058  13.750
   60        2.147   6.203   5.289   0.054  13.692

 magnetization (x)
# of ion       s       p       d       f       tot
    1       -0.002  -0.002  -0.121   0.000  -0.125
   50       -0.002  -0.002  -0.137   0.000  -0.141
   51        0.001  -0.001   0.262   0.001   0.263
   52       -0.000  -0.001   0.235   0.001   0.234
   53       -0.000  -0.001   0.237   0.001   0.237
   54        0.005   0.002   1.038   0.001   1.046
   55        0.002  -0.000   0.296   0.000   0.297
   56        0.001  -0.001   0.175   0.001   0.176
   57        0.001  -0.000   0.284   0.001   0.285
   58        0.000   0.000   0.269   0.001   0.270
   59        0.004   0.001   0.953   0.000   0.957
   60        0.002  -0.000   0.312   0.000   0.314
```

Self-consistent, with LDAUU = 0.05 and LDAUJ = 0.05:

```
DAV:   9    -0.761317826840E+03    0.10613E-05   -0.50683E-07  7648   0.670E-03    0.931E-04
DAV:  10    -0.761317825740E+03    0.11000E-05   -0.39315E-07  7456   0.567E-03
   1 F= -.76131783E+03 E0= -.76131783E+03  d E =-.125547E-18  mag=    16.0000

spin component  1
  0.6275 -0.1174 -0.0695  0.0199 -0.0051
 -0.1174  0.6463  0.0880 -0.0300  0.0678
 -0.0695  0.0880  0.5083  0.0405 -0.0293
  0.0199 -0.0300  0.0405  0.4163 -0.0219
 -0.0051  0.0678 -0.0293 -0.0219  0.4243
spin component  2
  0.6505 -0.1020 -0.0672  0.0182  0.0034
 -0.1020  0.6682  0.0864 -0.0366  0.0743
 -0.0672  0.0864  0.5453  0.0546 -0.0355
  0.0182 -0.0366  0.0546  0.4381 -0.0354
  0.0034  0.0743 -0.0355 -0.0354  0.4410
```

The traces are 2.6227 + 2.7431 = 5.3658.

Self-consistent, with LDAUU = -0.05 and LDAUJ = -0.05:

```
DAV:   9    -0.760781891809E+03    0.75893E-06   -0.50438E-07  7672   0.665E-03    0.924E-04
DAV:  10    -0.760781891167E+03    0.64202E-06   -0.39084E-07  7480   0.565E-03
   1 F= -.76078189E+03 E0= -.76078189E+03  d E =-.224770E-19  mag=    16.0000

spin component  1
  0.6262 -0.1180 -0.0696  0.0199 -0.0054
 -0.1180  0.6451  0.0882 -0.0300  0.0676
 -0.0696  0.0882  0.5067  0.0403 -0.0291
  0.0199 -0.0300  0.0403  0.4151 -0.0217
 -0.0054  0.0676 -0.0291 -0.0217  0.4229
spin component  2
  0.6493 -0.1025 -0.0674  0.0181  0.0032
 -0.1025  0.6671  0.0866 -0.0367  0.0742
 -0.0674  0.0866  0.5439  0.0545 -0.0354
  0.0181 -0.0367  0.0545  0.4369 -0.0352
  0.0032  0.0742 -0.0354 -0.0352  0.4397
```

The traces are 2.6160 + 2.7369 = 5.3529.

With the density held, and LDAUU = 0.1 and LDAUJ = -0.1:

```
DAV:   5    -0.761041238070E+03   -0.25751E-06   -0.25702E-06  6912   0.121E-02
DAV:   6    -0.761041238259E+03   -0.18917E-06   -0.18936E-06  6784   0.106E-02
   1 F= -.76104124E+03 E0= -.76104124E+03  d E =-.178396E-13  mag=    16.0000

 total charge
# of ion       s       p       d       f       tot
    1        2.168   6.253   5.307   0.069  13.797
   50        2.166   6.250   5.304   0.069  13.789
   51        2.143   6.192   5.318   0.051  13.703
   52        2.148   6.178   5.339   0.052  13.718
   53        2.143   6.157   5.348   0.048  13.695
   54        2.145   6.202   5.323   0.057  13.727
   55        2.147   6.204   5.287   0.054  13.692
   56        2.143   6.180   5.336   0.048  13.707
   57        2.149   6.169   5.345   0.050  13.713
   58        2.142   6.153   5.344   0.046  13.686
   59        2.147   6.206   5.338   0.058  13.748
   60        2.147   6.203   5.284   0.054  13.688

 magnetization (x)
# of ion       s       p       d       f       tot
    1       -0.002  -0.002  -0.051   0.000  -0.055
   50       -0.002  -0.002  -0.138   0.000  -0.142
   51        0.001  -0.001   0.261   0.001   0.262
   52       -0.000  -0.001   0.224   0.001   0.223
   53       -0.000  -0.001   0.236   0.001   0.236
   54        0.005   0.002   1.036   0.001   1.044
   55        0.002  -0.000   0.295   0.000   0.297
   56        0.001  -0.001   0.166   0.001   0.167
   57        0.001  -0.001   0.283   0.001   0.284
   58        0.000   0.000   0.258   0.001   0.259
   59        0.003   0.001   0.950   0.000   0.955
   60        0.002  -0.000   0.303   0.000   0.304
```

With the density held, and LDAUU = -0.1 and LDAUJ = 0.1:

```
DAV:   5    -0.761065381872E+03   -0.25562E-06   -0.25565E-06  6904   0.123E-02
DAV:   6    -0.761065382062E+03   -0.18941E-06   -0.18929E-06  6808   0.105E-02
   1 F= -.76106538E+03 E0= -.76106538E+03  d E =-.951832E-20  mag=    16.0000

 total charge
# of ion       s       p       d       f       tot
    1        2.168   6.253   5.302   0.069  13.793
   50        2.166   6.250   5.304   0.069  13.789
   51        2.143   6.192   5.318   0.051  13.704
   52        2.148   6.178   5.339   0.052  13.718
   53        2.143   6.157   5.348   0.048  13.695
   54        2.145   6.202   5.325   0.057  13.729
   55        2.147   6.204   5.286   0.054  13.692
   56        2.143   6.180   5.337   0.048  13.708
   57        2.149   6.169   5.345   0.050  13.713
   58        2.142   6.153   5.344   0.046  13.685
   59        2.147   6.206   5.339   0.058  13.749
   60        2.147   6.203   5.284   0.054  13.687

 magnetization (x)
# of ion       s       p       d       f       tot
    1       -0.002  -0.002  -0.189   0.000  -0.193
   50       -0.002  -0.002  -0.137   0.000  -0.141
   51        0.001  -0.001   0.263   0.001   0.264
   52        0.000  -0.001   0.245   0.001   0.245
   53       -0.000  -0.001   0.238   0.001   0.238
   54        0.005   0.002   1.039   0.001   1.047
   55        0.002  -0.000   0.297   0.000   0.298
   56        0.001  -0.001   0.184   0.001   0.185
   57        0.001  -0.000   0.285   0.001   0.286
   58        0.000   0.000   0.279   0.001   0.281
   59        0.004   0.001   0.955   0.001   0.960
   60        0.002  -0.000   0.321   0.000   0.323
```

Self-consistent, with LDAUU = 0.1 and LDAUJ = -0.1:

```
DAV:  10    -0.761048261679E+03    0.22165E-05   -0.71043E-06 10344   0.107E-02    0.448E-03
DAV:  11    -0.761048260949E+03    0.72992E-06   -0.29841E-06  9168   0.949E-03
   1 F= -.76104826E+03 E0= -.76104826E+03  d E =-.727290E-14  mag=    16.0000

spin component  1
  0.6476 -0.1039 -0.0657  0.0205  0.0015
 -0.1039  0.6671  0.0814 -0.0299  0.0760
 -0.0657  0.0814  0.5334  0.0451 -0.0364
  0.0205 -0.0299  0.0451  0.4330 -0.0264
  0.0015  0.0760 -0.0364 -0.0264  0.4450
spin component  2
  0.6294 -0.1163 -0.0715  0.0174 -0.0035
 -0.1163  0.6450  0.0938 -0.0368  0.0651
 -0.0715  0.0938  0.5200  0.0503 -0.0284
  0.0174 -0.0368  0.0503  0.4204 -0.0309
 -0.0035  0.0651 -0.0284 -0.0309  0.4185
```

The traces are 2.7261 + 2.6333 = 5.3594.

Self-consistent, with LDAUU = -0.1 and LDAUJ = 0.1:

```
DAV:  11    -0.761072108280E+03    0.16797E-05   -0.19360E-06  7992   0.903E-03    0.258E-03
DAV:  12    -0.761072107976E+03    0.30342E-06   -0.90978E-07  7360   0.917E-03
   1 F= -.76107211E+03 E0= -.76107211E+03  d E =-.341905E-22  mag=    16.0000

spin component  1
  0.6067 -0.1311 -0.0729  0.0193 -0.0120
 -0.1311  0.6244  0.0945 -0.0297  0.0593
 -0.0729  0.0945  0.4825  0.0355 -0.0218
  0.0193 -0.0297  0.0355  0.3997 -0.0172
 -0.0120  0.0593 -0.0218 -0.0172  0.4032
spin component  2
  0.6695 -0.0894 -0.0632  0.0188  0.0093
 -0.0894  0.6877  0.0798 -0.0357  0.0817
 -0.0632  0.0798  0.5682  0.0577 -0.0414
  0.0188 -0.0357  0.0577  0.4548 -0.0387
  0.0093  0.0817 -0.0414 -0.0387  0.4614
```

The traces are 2.5165 + 2.8416 = 5.3581.

For shifts of ±0.1 eV, χ₀ = (5.374 − 5.235) / 0.2 = 0.69500 and χ = (5.3725 − 5.3463) / 0.2 = 0.13100 electrons per eV. So U = 1/χ − 1/χ₀ = 7.63 − 1.44 = 6.19 eV, which the rounding of the printed numbers leaves uncertain by 0.04.

The energy falls by Nα + χα²/2, so the last cycles' energies give the same quantities by another road: χ₀ = (2 × (-761.0498190) − (-761.5892399) − (-760.5173804)) / 0.1² = 0.69823, and χ = (2 × (-761.0498237) − (-761.5862765) − (-760.5144068)) / 0.1² = 0.10358. From these U = 8.22 eV.

For shifts of ±0.05 eV, χ₀ = (5.339 − 5.270) / 0.1 = 0.69000 and χ = (5.3658 − 5.3529) / 0.1 = 0.12900 electrons per eV. So U = 1/χ − 1/χ₀ = 7.75 − 1.45 = 6.30 eV, which the rounding of the printed numbers leaves uncertain by 0.08.

The energy falls by Nα + χα²/2, so the last cycles' energies give the same quantities by another road: χ₀ = (2 × (-761.0498190) − (-761.3186601) − (-760.7827241)) / 0.05² = 0.69845, and χ = (2 × (-761.0498237) − (-761.3178257) − (-760.7818912)) / 0.05² = 0.02777. From these U = 34.58 eV.

For Hund's J the two spins are counted apart. With the density held they are half the sum and half the difference of the charge and the moment.

| Run | Lowering of ↑ (eV) | Of ↓ (eV) | ↑ electrons | ↓ electrons |
| --- | --- | --- | --- | --- |
| bare | 0.1 | 0.1 | 2.6280 | 2.7460 |
| bare | -0.1 | -0.1 | 2.5565 | 2.6785 |
| bare | 0.1 | -0.1 | 2.6280 | 2.6790 |
| bare | -0.1 | 0.1 | 2.5565 | 2.7455 |
| screened | 0.1 | 0.1 | 2.6263 | 2.7462 |
| screened | -0.1 | -0.1 | 2.6125 | 2.7338 |
| screened | 0.1 | -0.1 | 2.7261 | 2.6333 |
| screened | -0.1 | 0.1 | 2.5165 | 2.8416 |

Half the sum of the two kinds of shift's slopes is the answer to ↑ alone, and half their difference that to ↓ alone. With a row for each spin that answers and a column for each that is shifted, χ₀ = [[0.3575, 0.0000], [0.0025, 0.3350]] and χ = [[0.5585, -0.4895], [-0.4897, 0.5517]]. Then f = χ⁻¹ − χ₀⁻¹ = [[5.27, 7.15], [7.18, 5.18]] eV, and J = (f↑↓ + f↓↑ − f↑↑ − f↓↓) / 4 = 0.97 eV. With no numerical error f↑↓ and f↓↑ would be equal. That formula weighs the two spins equally. Under opposite shifts they really change by a = 1.0480 and b = -1.0415 per eV, and with those weights J = −((f↑↑ − f↓↑)a + (f↑↓ − f↓↓)b) / (2(a − b)) = 0.97 eV. The latter is the one quoted, and moving the printed numbers at random by their rounding moves it by 0.004 eV.

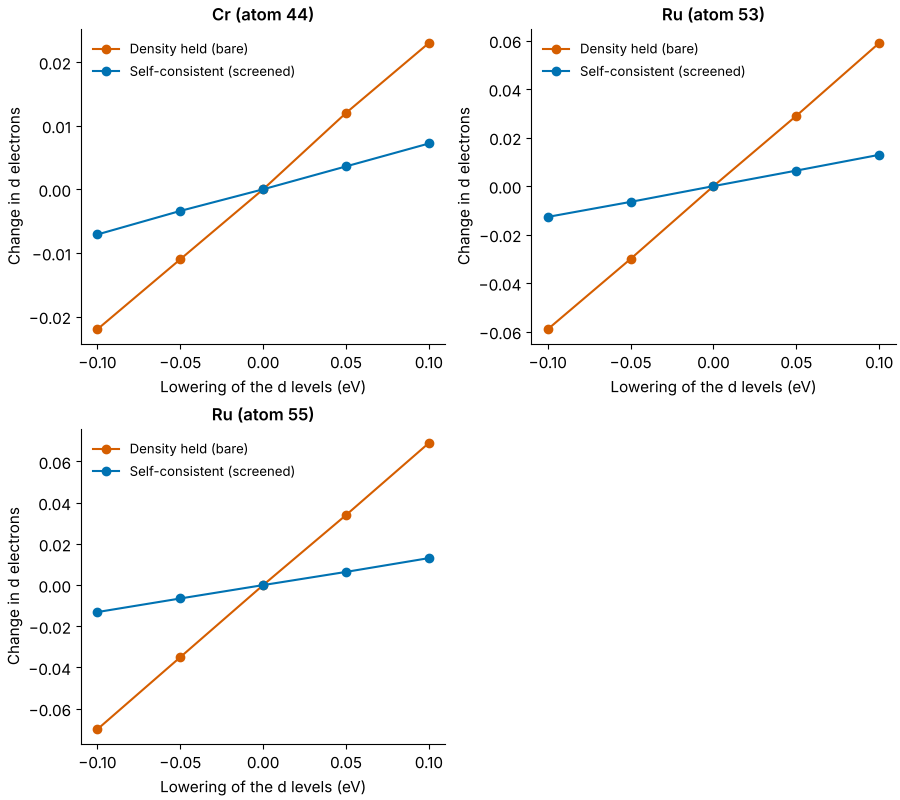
The electrons that one atom's shell gains as its levels are lowered, in the cell of 60 atoms. U is the inverse slope of the screened line less that of the bare one.

#### Results of the linear response

Cr (atom 44) has U = 9.54 eV in the cell of 60 atoms, from the counts. Its errors are 0.13 eV from the printed digits, 8.46 eV from the difference between counts and energies, or 8.47 eV in quadrature. Its J is 1.33 ± 0.05 eV, with 0.05 from the printed digits, 0.02 from the weighting of the spins.

Ru (atom 53) has U = 6.12 eV in the cell of 60 atoms, from the counts. Its errors are 0.04 eV from the printed digits, 2.07 eV from the difference between counts and energies, 31.19 eV from halving the shift (by the energies), or 31.26 eV in quadrature. Its J is 0.82 ± 0.01 eV, with 0.01 from the printed digits, 0.00 from the weighting of the spins.

Ru (atom 55) has U = 6.19 eV in the cell of 60 atoms, from the counts. Its errors are 0.04 eV from the printed digits, 2.03 eV from the difference between counts and energies, 26.36 eV from halving the shift (by the energies), or 26.43 eV in quadrature. Its J is 0.97 ± 0.01 eV, with 0.00 from the printed digits, 0.00 from the weighting of the spins.

### The U that is adopted

All of this crystal's polymorphs share one U for each element, so that their results can be compared. It was fixed on polymorph F2, and is rounded to 0.1 eV. Cr takes the U that matches HSE06's moment, since a d shell's sharing of electrons with its neighbours sets bond lengths and magnetic couplings. Ru takes the lowest U that gives half of HSE06's gap, which by convention is the least that a shell is given.

| Element | U (eV) | Fixed by |
| --- | --- | --- |
| Cr | 2.3 | HSE06's moment |
| Ru | 1.2 | half of HSE06's gap |

### Wall times of this state's scan and responses

```
VASP, r²SCAN+U at U = 4 eV, begun from free atoms: 60 atoms, 2×1×1 k-mesh, 1036 s with any restarts, on 16 CPU cores (AMD EPYC)
VASP, r²SCAN+U at U = 2 eV, begun from another U's orbitals: 60 atoms, 2×1×1 k-mesh, 546 s with any restarts, on 16 CPU cores (AMD EPYC)
VASP, r²SCAN+U at U = 0 eV, begun from another U's orbitals: 60 atoms, 2×1×1 k-mesh, 400 s with any restarts, on 16 CPU cores (AMD EPYC)
VASP, r²SCAN+U at U = 6 eV, begun from another U's orbitals: 60 atoms, 2×1×1 k-mesh, 589 s with any restarts, on 16 CPU cores (AMD EPYC)
VASP, r²SCAN+U at U = 8 eV, begun from another U's orbitals: 60 atoms, 2×1×1 k-mesh, 758 s with any restarts, on 16 CPU cores (AMD EPYC)
VASP, r²SCAN+U at U = 10 eV, begun from another U's orbitals: 60 atoms, 2×1×1 k-mesh, 768 s with any restarts, on 16 CPU cores (AMD EPYC)
VASP, r²SCAN's ground state, from free atoms: 60 atoms, 2×2×2 k-mesh, 2880 s with any restarts, on 16 CPU cores (AMD EPYC)
VASP, r²SCAN, with the density held, after a shift of 0 eV on atom 44: 60 atoms, 2×2×2 k-mesh, 351 s with any restarts, on 16 CPU cores (AMD EPYC)
VASP, r²SCAN, with the density held, after a shift of 0.1 eV on atom 44: 60 atoms, 2×2×2 k-mesh, 408 s with any restarts, on 16 CPU cores (AMD EPYC)
VASP, r²SCAN, with the density held, after a shift of -0.1 eV on atom 44: 60 atoms, 2×2×2 k-mesh, 388 s with any restarts, on 16 CPU cores (AMD EPYC)
VASP, r²SCAN, self-consistent, after a shift of 0.1 eV on atom 44: 60 atoms, 2×2×2 k-mesh, 698 s with any restarts, on 16 CPU cores (AMD EPYC)
VASP, r²SCAN, self-consistent, after a shift of -0.1 eV on atom 44: 60 atoms, 2×2×2 k-mesh, 952 s with any restarts, on 16 CPU cores (AMD EPYC)
VASP, r²SCAN, with the density held, after a shift of 0.05 eV on atom 44: 60 atoms, 2×2×2 k-mesh, 437 s with any restarts, on 16 CPU cores (AMD EPYC)
VASP, r²SCAN, with the density held, after a shift of -0.05 eV on atom 44: 60 atoms, 2×2×2 k-mesh, 457 s with any restarts, on 16 CPU cores (AMD EPYC)
VASP, r²SCAN, self-consistent, after a shift of 0.05 eV on atom 44: 60 atoms, 2×2×2 k-mesh, 873 s with any restarts, on 16 CPU cores (AMD EPYC)
VASP, r²SCAN, self-consistent, after a shift of -0.05 eV on atom 44: 60 atoms, 2×2×2 k-mesh, 871 s with any restarts, on 16 CPU cores (AMD EPYC)
VASP, r²SCAN, with the density held, after opposite shifts of 0.1 eV on atom 44: 60 atoms, 2×2×2 k-mesh, 474 s with any restarts, on 16 CPU cores (AMD EPYC)
VASP, r²SCAN, with the density held, after opposite shifts of -0.1 eV on atom 44: 60 atoms, 2×2×2 k-mesh, 479 s with any restarts, on 16 CPU cores (AMD EPYC)
VASP, r²SCAN, self-consistent, after opposite shifts of 0.1 eV on atom 44: 60 atoms, 2×2×2 k-mesh, 873 s with any restarts, on 16 CPU cores (AMD EPYC)
VASP, r²SCAN, self-consistent, after opposite shifts of -0.1 eV on atom 44: 60 atoms, 2×2×2 k-mesh, 1009 s with any restarts, on 16 CPU cores (AMD EPYC)
VASP, r²SCAN's ground state, from free atoms: 60 atoms, 2×2×2 k-mesh, 3073 s with any restarts, on 16 CPU cores (AMD EPYC)
VASP, r²SCAN, with the density held, after a shift of 0 eV on atom 53: 60 atoms, 2×2×2 k-mesh, 360 s with any restarts, on 16 CPU cores (AMD EPYC)
VASP, r²SCAN, with the density held, after a shift of 0.1 eV on atom 53: 60 atoms, 2×2×2 k-mesh, 443 s with any restarts, on 16 CPU cores (AMD EPYC)
VASP, r²SCAN, with the density held, after a shift of -0.1 eV on atom 53: 60 atoms, 2×2×2 k-mesh, 402 s with any restarts, on 16 CPU cores (AMD EPYC)
VASP, r²SCAN, self-consistent, after a shift of 0.1 eV on atom 53: 60 atoms, 2×2×2 k-mesh, 838 s with any restarts, on 16 CPU cores (AMD EPYC)
VASP, r²SCAN, self-consistent, after a shift of -0.1 eV on atom 53: 60 atoms, 2×2×2 k-mesh, 765 s with any restarts, on 16 CPU cores (AMD EPYC)
VASP, r²SCAN, with the density held, after a shift of 0.05 eV on atom 53: 60 atoms, 2×2×2 k-mesh, 427 s with any restarts, on 16 CPU cores (AMD EPYC)
VASP, r²SCAN, with the density held, after a shift of -0.05 eV on atom 53: 60 atoms, 2×2×2 k-mesh, 438 s with any restarts, on 16 CPU cores (AMD EPYC)
VASP, r²SCAN, self-consistent, after a shift of 0.05 eV on atom 53: 60 atoms, 2×2×2 k-mesh, 815 s with any restarts, on 16 CPU cores (AMD EPYC)
VASP, r²SCAN, self-consistent, after a shift of -0.05 eV on atom 53: 60 atoms, 2×2×2 k-mesh, 811 s with any restarts, on 16 CPU cores (AMD EPYC)
VASP, r²SCAN, with the density held, after opposite shifts of 0.1 eV on atom 53: 60 atoms, 2×2×2 k-mesh, 517 s with any restarts, on 16 CPU cores (AMD EPYC)
VASP, r²SCAN, with the density held, after opposite shifts of -0.1 eV on atom 53: 60 atoms, 2×2×2 k-mesh, 434 s with any restarts, on 16 CPU cores (AMD EPYC)
VASP, r²SCAN, self-consistent, after opposite shifts of 0.1 eV on atom 53: 60 atoms, 2×2×2 k-mesh, 1027 s with any restarts, on 16 CPU cores (AMD EPYC)
VASP, r²SCAN, self-consistent, after opposite shifts of -0.1 eV on atom 53: 60 atoms, 2×2×2 k-mesh, 1022 s with any restarts, on 16 CPU cores (AMD EPYC)
VASP, r²SCAN's ground state, from free atoms: 60 atoms, 2×2×2 k-mesh, 3355 s with any restarts, on 16 CPU cores (AMD EPYC)
VASP, r²SCAN, with the density held, after a shift of 0 eV on atom 55: 60 atoms, 2×2×2 k-mesh, 390 s with any restarts, on 16 CPU cores (AMD EPYC)
VASP, r²SCAN, with the density held, after a shift of 0.1 eV on atom 55: 60 atoms, 2×2×2 k-mesh, 468 s with any restarts, on 16 CPU cores (AMD EPYC)
VASP, r²SCAN, with the density held, after a shift of -0.1 eV on atom 55: 60 atoms, 2×2×2 k-mesh, 495 s with any restarts, on 16 CPU cores (AMD EPYC)
VASP, r²SCAN, self-consistent, after a shift of 0.1 eV on atom 55: 60 atoms, 2×2×2 k-mesh, 1001 s with any restarts, on 16 CPU cores (AMD EPYC)
VASP, r²SCAN, self-consistent, after a shift of -0.1 eV on atom 55: 60 atoms, 2×2×2 k-mesh, 987 s with any restarts, on 16 CPU cores (AMD EPYC)
VASP, r²SCAN, with the density held, after a shift of 0.05 eV on atom 55: 60 atoms, 2×2×2 k-mesh, 461 s with any restarts, on 16 CPU cores (AMD EPYC)
VASP, r²SCAN, with the density held, after a shift of -0.05 eV on atom 55: 60 atoms, 2×2×2 k-mesh, 464 s with any restarts, on 16 CPU cores (AMD EPYC)
VASP, r²SCAN, self-consistent, after a shift of 0.05 eV on atom 55: 60 atoms, 2×2×2 k-mesh, 843 s with any restarts, on 16 CPU cores (AMD EPYC)
VASP, r²SCAN, self-consistent, after a shift of -0.05 eV on atom 55: 60 atoms, 2×2×2 k-mesh, 876 s with any restarts, on 16 CPU cores (AMD EPYC)
VASP, r²SCAN, with the density held, after opposite shifts of 0.1 eV on atom 55: 60 atoms, 2×2×2 k-mesh, 477 s with any restarts, on 16 CPU cores (AMD EPYC)
VASP, r²SCAN, with the density held, after opposite shifts of -0.1 eV on atom 55: 60 atoms, 2×2×2 k-mesh, 471 s with any restarts, on 16 CPU cores (AMD EPYC)
VASP, r²SCAN, self-consistent, after opposite shifts of 0.1 eV on atom 55: 60 atoms, 2×2×2 k-mesh, 1119 s with any restarts, on 16 CPU cores (AMD EPYC)
VASP, r²SCAN, self-consistent, after opposite shifts of -0.1 eV on atom 55: 60 atoms, 2×2×2 k-mesh, 1119 s with any restarts, on 16 CPU cores (AMD EPYC)
VASP, HSE06, begun from r²SCAN+U's orbitals: 60 atoms, 2×1×1 k-mesh, 2093 s with any restarts, on 48 CPU cores (AMD EPYC)
```

### Limits

The open shells' moments start parallel. That need not be the lowest spin order, so gaps in another order or on another k-mesh will differ. There is no spin–orbit coupling, and the atoms are held where r²SCAN+rVV10 put them. The runs leave out rVV10. A U belongs to the projectors on which it acts, here those of VASP's Cr_sv_GW, Ru_sv_GW, and doesn't carry over to another code or another PAW file. Only the atoms named were shifted. Any other kind of site may answer differently, which the errors leave out. A matched U is a fit to HSE06, and the linear response's is a curvature of r²SCAN's energy, so the two need not agree, and neither's error covers their difference. The scan gives the same U to every open shell, so its gaps answer to those shells together. The response is from one cell only, whose size is untested, for Cr (atom 44), Ru (atom 53), Ru (atom 55). 1 of the 12 Ru atoms never reach HSE06's moment, and the error of that match leaves them out. The gap reaches half of HSE06's only at U = 1.2 eV, above the U that matches Ru's moment. Ru's U is the one at which the scan that fixed it, on polymorph F2, reaches half of HSE06's gap with one U on the shells. In another state, or beside another shell's higher U, the gap may differ.

## Charges and bonding of CrGaPRu3O9 in polymorph F2

Values are for ordering F2-1 (P1) alone. It stands for 97% of this polymorph's weight at 300 K, which includes any orderings that have no DFT of their own.

Bader's analysis divides space at the surfaces across which the electron density has no gradient, so that each nucleus has a basin. The basins were found in the density of all electrons, rebuilt from the projector-augmented waves, with the weights of Yu and Trinkle in critic2. The smooth valence density was then added up in them, since a grid can't resolve the cusps at the nuclei.

The cell has 60 atoms, and these vectors in Å, which fix the axes x, y and z and all fractional coordinates: a₁ = (8.5753, -0.0077, -0.0145); a₂ = (-3.1848, 8.3556, 0.0258); a₃ = (-1.6057, -1.0825, 8.9158). The density is that of r²SCAN+rVV10 in VASP at 600 eV, on a 2×2×2 mesh of k-points, and is tabulated on a grid of 144×150×160 points. A Hubbard U − J of 2.3 eV on the d shell of Cr and 1.2 eV on the d shell of Ru is added, as calculated in VASP for this composition (for Cr chosen within the range tried to match HSE06's moment; for Ru chosen within the range tried to match half of HSE06's gap), and the structure is kept as it was relaxed, without a U and with the relaxation's own spins. The spins were started in the lowest collinear order that a search with its own U found for this cell, but didn't keep to that. In μB, within spheres, the atoms that began with a moment ended with these: Cr +2.37, +2.37, -2.38, -2.38; Ru -0.22, -0.88, -0.27, -0.25, -0.07, -0.82, -0.30. No other start was run here, so this need not be the lowest state.

```
       N       E                     dE             d eps       ncg     rms          rms(c)
DAV:   1     0.143276270405E+05    0.14328E+05   -0.27604E+05 10848   0.243E+03
DAV:   2     0.197888357210E+04   -0.12349E+05   -0.11941E+05 11016   0.126E+03
DAV:   3    -0.565246092785E+03   -0.25441E+04   -0.23750E+04 18088   0.536E+02
DAV:   4    -0.949298475059E+03   -0.38405E+03   -0.35853E+03 20664   0.299E+02
DAV:   5    -0.101531456367E+04   -0.66016E+02   -0.61898E+02 20728   0.925E+01
DAV:   6    -0.103407415299E+04   -0.18760E+02   -0.17514E+02 20720   0.446E+01    0.711E+01
DAV:   7    -0.722662221018E+03    0.31141E+03   -0.26724E+02 18264   0.820E+01    0.381E+01
DAV:   8    -0.719627286053E+03    0.30349E+01   -0.14593E+02 19552   0.481E+01    0.258E+01
DAV:   9    -0.724374796104E+03   -0.47475E+01   -0.28226E+01 19448   0.222E+01    0.207E+01
DAV:  10    -0.726854134778E+03   -0.24793E+01   -0.10045E+01 19760   0.138E+01    0.111E+01
DAV:  11    -0.727727820940E+03   -0.87369E+00   -0.42595E+00 20040   0.833E+00    0.504E+00
DAV:  12    -0.727968305158E+03   -0.24048E+00   -0.16843E+00 19632   0.606E+00    0.269E+00
DAV:  13    -0.728022982768E+03   -0.54678E-01   -0.59465E-01 19400   0.365E+00    0.140E+00
DAV:  14    -0.728040560191E+03   -0.17577E-01   -0.17394E-01 20416   0.165E+00    0.102E+00
DAV:  15    -0.728047289248E+03   -0.67291E-02   -0.58997E-02 20400   0.898E-01    0.833E-01
DAV:  16    -0.728051214096E+03   -0.39248E-02   -0.27142E-02 20568   0.518E-01    0.570E-01
DAV:  17    -0.728054061975E+03   -0.28479E-02   -0.14680E-02 19792   0.438E-01    0.311E-01
DAV:  18    -0.728055432421E+03   -0.13704E-02   -0.74425E-03 20272   0.308E-01    0.229E-01
DAV:  19    -0.728056284072E+03   -0.85165E-03   -0.38554E-03 19800   0.190E-01    0.169E-01
DAV:  20    -0.728056973054E+03   -0.68898E-03   -0.30621E-03 18728   0.171E-01    0.113E-01
DAV:  21    -0.728057414463E+03   -0.44141E-03   -0.19630E-03 18800   0.136E-01    0.780E-02
DAV:  22    -0.728057650939E+03   -0.23648E-03   -0.15483E-03 18472   0.117E-01    0.526E-02
DAV:  23    -0.728057838238E+03   -0.18730E-03   -0.79621E-04 17672   0.947E-02    0.462E-02
DAV:  24    -0.728057860564E+03   -0.22326E-04   -0.86136E-04 17632   0.898E-02    0.313E-02
DAV:  25    -0.728057946081E+03   -0.85517E-04   -0.33102E-04 16144   0.688E-02    0.243E-02
DAV:  26    -0.728057928692E+03    0.17390E-04   -0.23951E-04 12080   0.523E-02    0.175E-02
DAV:  27    -0.728057968520E+03   -0.39828E-04   -0.91542E-05 10720   0.525E-02    0.145E-02
DAV:  28    -0.728057966174E+03    0.23465E-05   -0.51947E-05  8984   0.388E-02
   1 F= -.72805797E+03 E0= -.72805797E+03  d E =-.156748E-15  mag=    -3.9999
```

This is critic2's table, with the atoms in order of atomic number. Volumes are in bohr³, each of 0.14818 Å³. The last column has the valence electrons in each basin, and the columns cp, ncp and mult, which label the sites, aren't used. Nor are Pop and Lap, the sums of the whole density and its Laplacian, which the cusps spoil.

```
* Integrated atomic properties
# Integrable properties 1 to 4
# Id   cp   ncp   Name  Z   mult     Volume            Pop             Lap          electrons
  1    1    1      O    8   --   6.32205508E+01  9.15802106E+00 -2.16547781E-01  7.05963469E+00
  2    2    2      O    8   --   6.50913064E+01  9.10829556E+00 -3.60671794E+00  7.03727763E+00
  3    3    3      O    8   --   8.29526598E+01  9.37863603E+00 -1.89081547E-01  7.37930381E+00
  4    4    4      O    8   --   6.68548334E+01  9.38138541E+00  8.86321323E-01  7.38917919E+00
  5    5    5      O    8   --   7.89215968E+01  9.46594971E+00 -6.48604471E-01  7.46682642E+00
  6    6    6      O    8   --   7.10174207E+01  9.14391138E+00  4.62145504E-02  7.15926358E+00
  7    7    7      O    8   --   8.39003742E+01  9.47117265E+00 -2.72047799E+00  7.46703186E+00
  8    8    8      O    8   --   8.47843352E+01  9.46972013E+00 -1.23908303E-01  7.47090913E+00
  9    9    9      O    8   --   8.44114374E+01  9.25958265E+00 -8.81200780E-01  7.27711441E+00
  10   10   10     O    8   --   7.98525598E+01  9.07008092E+00  1.22122212E+00  7.07018271E+00
  11   11   11     O    8   --   8.41233589E+01  9.08868942E+00 -1.08877715E+00  7.03540544E+00
  12   12   12     O    8   --   7.91727441E+01  9.38832662E+00  2.91740756E-01  7.37836979E+00
  13   13   13     O    8   --   7.12267013E+01  8.87950939E+00 -6.71638193E-01  6.89825925E+00
  14   14   14     O    8   --   7.18498830E+01  9.06334224E+00  1.95208474E+00  7.03504807E+00
  15   15   15     O    8   --   8.25962557E+01  9.45512898E+00  2.50519075E-01  7.45902263E+00
  16   16   16     O    8   --   8.25382189E+01  9.14219163E+00 -1.12261125E+00  7.16312895E+00
  17   17   17     O    8   --   8.04573298E+01  9.11148224E+00  2.77852199E+00  7.12548034E+00
  18   18   18     O    8   --   8.55481737E+01  9.49122542E+00 -5.91754007E-01  7.45821299E+00
  19   19   19     O    8   --   6.51391956E+01  9.05085975E+00  3.31358410E+00  7.05316473E+00
  20   20   20     O    8   --   6.66319810E+01  9.03258225E+00 -3.86724319E-01  7.03873963E+00
  21   21   21     O    8   --   8.41612749E+01  9.37580874E+00 -3.32014178E-01  7.38464070E+00
  22   22   22     O    8   --   6.77890534E+01  9.37416914E+00  1.92020153E+00  7.38830027E+00
  23   23   23     O    8   --   8.19608964E+01  9.45494668E+00 -6.15592990E-01  7.45078877E+00
  24   24   24     O    8   --   6.91438465E+01  9.12554645E+00 -1.35895754E-01  7.15216159E+00
  25   25   25     O    8   --   8.69460190E+01  9.43885690E+00  1.70823344E-01  7.45021028E+00
  26   26   26     O    8   --   8.46862952E+01  9.47234080E+00 -1.76451292E-01  7.47318064E+00
  27   27   27     O    8   --   8.70076163E+01  9.21885541E+00  2.46280390E+00  7.24032832E+00
  28   28   28     O    8   --   7.95674637E+01  9.05171027E+00  3.81505269E-01  7.03286290E+00
  29   29   29     O    8   --   8.41773204E+01  9.08063511E+00 -1.12453146E+00  7.08613554E+00
  30   30   30     O    8   --   7.98143405E+01  9.37881182E+00  3.23040935E-01  7.37660240E+00
  31   31   31     O    8   --   7.01008486E+01  8.89341579E+00  4.26831228E-01  6.90425338E+00
  32   32   32     O    8   --   7.34262868E+01  9.07320194E+00  2.17444795E-01  7.04308073E+00
  33   33   33     O    8   --   8.14036048E+01  9.43790001E+00  4.99852697E-01  7.44832375E+00
  34   34   34     O    8   --   7.99408398E+01  9.21635458E+00 -9.31976866E-01  7.21803074E+00
  35   35   35     O    8   --   8.00388995E+01  9.10973411E+00  3.34195995E-01  7.12135840E+00
  36   36   36     O    8   --   8.32543958E+01  9.46989599E+00  8.25283105E-02  7.46118584E+00
  37   37   37     P    15  --   1.87752830E+01  1.14876605E+01  8.10451404E-01  1.23606677E+00
  38   38   38     P    15  --   1.99167982E+01  1.13525966E+01 -3.73163785E-01  1.24426125E+00
  39   39   39     P    15  --   1.87471172E+01  1.11561862E+01  1.10344370E+00  1.23612373E+00
  40   40   40     P    15  --   1.98389577E+01  1.09689103E+01  8.18369462E-02  1.24447246E+00
  41   41   41     Cr   24  --   5.31041169E+01  2.44969201E+01  9.50862848E-01  1.20741821E+01
  42   42   42     Cr   24  --   5.30757748E+01  2.16238722E+01  5.64808106E-01  1.20775218E+01
  43   43   43     Cr   24  --   5.46385973E+01  2.14969795E+01 -9.71030305E-02  1.20428830E+01
  44   44   44     Cr   24  --   5.37257913E+01  2.14958657E+01  9.88544346E-02  1.20412759E+01
  45   45   45     Ga   31  --   5.23777057E+01  3.32520936E+01 -2.69282256E+00  1.10543706E+01
  46   46   46     Ga   31  --   5.42920895E+01  2.91418182E+01  6.84107382E-01  1.09974540E+01
  47   47   47     Ga   31  --   5.12078769E+01  2.83405490E+01  1.12482527E-01  1.09747830E+01
  48   48   48     Ga   31  --   5.21871979E+01  2.81066980E+01 -3.15903174E-01  1.10509380E+01
  49   49   49     Ru   44  --   7.90076636E+01  4.14632009E+01 -2.43753398E-01  1.48264082E+01
  50   50   50     Ru   44  --   8.19650356E+01  4.13825290E+01  3.93721083E-01  1.48424562E+01
  51   51   51     Ru   44  --   8.57916303E+01  4.20071892E+01 -7.46380845E-01  1.48848200E+01
  52   52   52     Ru   44  --   8.94132030E+01  4.16249440E+01  5.39101795E+00  1.48891358E+01
  53   53   53     Ru   44  --   8.35000903E+01  4.26128181E+01 -1.08353477E+00  1.47667657E+01
  54   54   54     Ru   44  --   8.12037433E+01  4.40828907E+01 -2.05369561E+00  1.47727125E+01
  55   55   55     Ru   44  --   7.81973504E+01  4.12286590E+01 -1.14751918E+00  1.48278421E+01
  56   56   56     Ru   44  --   8.36672137E+01  4.48195953E+01 -1.67078151E+00  1.49004219E+01
  57   57   57     Ru   44  --   8.66963280E+01  4.17868235E+01 -8.97704686E-01  1.49084355E+01
  58   58   58     Ru   44  --   9.08832810E+01  4.13159303E+01  2.13755536E+00  1.48920716E+01
  59   59   59     Ru   44  --   8.27048376E+01  4.21976351E+01 -1.90323210E+00  1.48023323E+01
  60   60   60     Ru   44  --   8.09098071E+01  4.14391646E+01 -1.09847747E+00  1.47592674E+01
------------------------------------------------------------------------------------------------
  Sum                            4.30953741E+03  1.09166381E+03 -6.48059384E-12  5.36000001E+02
```

critic2 took 17.4 s, reading the grids included, with 16 threads (Intel(R) Xeon(R) Processor @ 2.80GHz).

The basins hold 536.000 of the cell's 536 valence electrons, and fill 638.61 of its 638.61 Å³. An atom's charge is the valence count that the calculation gives it, less the electrons N in its basin. Its radius is that of a sphere of the basin's volume.

The moments are sums of VASP's spin density in soft-edged spheres round the atoms, as large as can be without overlapping (radii Cr 0.85 Å, Ru 0.87 Å). They miss the spin between the spheres, so they can lie below VASP's projected moments.

| Site | Atoms | Fractional position | Valence | N | Charge (e) | Volume (Å³) | Radius (Å) | Moment in a sphere (μB) |
| --- | --- | --- | --- | --- | --- | --- | --- | --- |
| Cr1 | 1 | 0.064 0.260 0.781 | 14 | 12.074 | +1.926 | 7.87 | 1.23 | +2.37 |
| Cr2 | 1 | 0.062 0.756 0.289 | 14 | 12.078 | +1.922 | 7.87 | 1.23 | +2.37 |
| Cr3 | 1 | 0.018 0.634 0.646 | 14 | 12.043 | +1.957 | 8.10 | 1.25 | -2.38 |
| Cr4 | 1 | 0.352 0.648 0.526 | 14 | 12.041 | +1.959 | 7.96 | 1.24 | -2.38 |
| Ga1 | 1 | 0.055 0.007 0.507 | 13 | 11.054 | +1.946 | 7.76 | 1.23 | 0.00 |
| Ga2 | 1 | 0.986 0.140 0.121 | 13 | 10.998 | +2.002 | 8.05 | 1.24 | 0.00 |
| Ga3 | 1 | 0.370 0.159 0.032 | 13 | 10.975 | +2.025 | 7.59 | 1.22 | 0.00 |
| Ga4 | 1 | 0.057 0.518 0.998 | 13 | 11.051 | +1.949 | 7.73 | 1.23 | 0.00 |
| P1 | 1 | 0.374 0.945 0.750 | 5 | 1.236 | +3.764 | 2.78 | 0.87 | 0.00 |
| P2 | 1 | 0.952 0.388 0.355 | 5 | 1.244 | +3.756 | 2.95 | 0.89 | 0.00 |
| P3 | 1 | 0.376 0.441 0.241 | 5 | 1.236 | +3.764 | 2.78 | 0.87 | 0.00 |
| P4 | 1 | 0.946 0.891 0.860 | 5 | 1.244 | +3.756 | 2.94 | 0.89 | 0.00 |
| Ru1 | 1 | 0.651 0.279 0.565 | 16 | 14.826 | +1.174 | 11.71 | 1.41 | +0.28 |
| Ru2 | 1 | 0.394 0.035 0.417 | 16 | 14.842 | +1.158 | 12.15 | 1.43 | -0.22 |
| Ru3 | 1 | 0.690 0.512 0.087 | 16 | 14.885 | +1.115 | 12.71 | 1.45 | -0.15 |
| Ru4 | 1 | 0.692 0.261 0.844 | 16 | 14.889 | +1.111 | 13.25 | 1.47 | -0.12 |
| Ru5 | 1 | 0.653 0.541 0.792 | 16 | 14.767 | +1.233 | 12.37 | 1.43 | -0.88 |
| Ru6 | 1 | 0.394 0.287 0.669 | 16 | 14.773 | +1.227 | 12.03 | 1.42 | -0.27 |
| Ru7 | 1 | 0.648 0.778 0.066 | 16 | 14.828 | +1.172 | 11.59 | 1.40 | +0.17 |
| Ru8 | 1 | 0.395 0.538 0.913 | 16 | 14.900 | +1.100 | 12.40 | 1.44 | -0.14 |
| Ru9 | 1 | 0.683 0.007 0.589 | 16 | 14.908 | +1.092 | 12.85 | 1.45 | -0.25 |
| Ru10 | 1 | 0.687 0.757 0.347 | 16 | 14.892 | +1.108 | 13.47 | 1.48 | -0.07 |
| Ru11 | 1 | 0.651 0.037 0.299 | 16 | 14.802 | +1.198 | 12.26 | 1.43 | -0.82 |
| Ru12 | 1 | 0.393 0.786 0.170 | 16 | 14.759 | +1.241 | 11.99 | 1.42 | -0.30 |
| O1 | 1 | 0.827 0.494 0.931 | 6 | 7.060 | -1.060 | 9.37 | 1.31 | -0.05 |
| O2 | 1 | 0.834 0.234 0.693 | 6 | 7.037 | -1.037 | 9.65 | 1.32 | -0.01 |
| O3 | 1 | 0.759 0.795 0.872 | 6 | 7.379 | -1.379 | 12.29 | 1.43 | 0.00 |
| O4 | 1 | 0.314 0.038 0.621 | 6 | 7.389 | -1.389 | 9.91 | 1.33 | 0.00 |
| O5 | 1 | 0.287 0.769 0.680 | 6 | 7.467 | -1.467 | 11.70 | 1.41 | 0.00 |
| O6 | 1 | 0.304 0.289 0.870 | 6 | 7.159 | -1.159 | 10.52 | 1.36 | 0.00 |
| O7 | 1 | 0.069 0.496 0.499 | 6 | 7.467 | -1.467 | 12.43 | 1.44 | 0.00 |
| O8 | 1 | 0.938 0.504 0.236 | 6 | 7.471 | -1.471 | 12.56 | 1.44 | 0.00 |
| O9 | 1 | 0.980 0.283 0.978 | 6 | 7.277 | -1.277 | 12.51 | 1.44 | 0.00 |
| O10 | 1 | 0.598 0.278 0.026 | 6 | 7.070 | -1.070 | 11.83 | 1.41 | -0.01 |
| O11 | 1 | 0.776 0.519 0.625 | 6 | 7.035 | -1.035 | 12.47 | 1.44 | +0.01 |
| O12 | 1 | 0.570 0.008 0.773 | 6 | 7.378 | -1.378 | 11.73 | 1.41 | 0.00 |
| O13 | 1 | 0.434 0.271 0.458 | 6 | 6.898 | -0.898 | 10.55 | 1.36 | +0.01 |
| O14 | 1 | 0.423 0.526 0.692 | 6 | 7.035 | -1.035 | 10.65 | 1.36 | -0.03 |
| O15 | 1 | 0.315 0.988 0.884 | 6 | 7.459 | -1.459 | 12.24 | 1.43 | 0.00 |
| O16 | 1 | 0.136 0.990 0.329 | 6 | 7.163 | -1.163 | 12.23 | 1.43 | -0.01 |
| O17 | 1 | 0.137 0.221 0.598 | 6 | 7.125 | -1.125 | 11.92 | 1.42 | -0.01 |
| O18 | 1 | 0.023 0.268 0.300 | 6 | 7.458 | -1.458 | 12.68 | 1.45 | 0.00 |
| O19 | 1 | 0.825 0.988 0.436 | 6 | 7.053 | -1.053 | 9.65 | 1.32 | -0.05 |
| O20 | 1 | 0.834 0.738 0.196 | 6 | 7.039 | -1.039 | 9.87 | 1.33 | -0.01 |
| O21 | 1 | 0.770 0.291 0.378 | 6 | 7.385 | -1.385 | 12.47 | 1.44 | 0.00 |
| O22 | 1 | 0.313 0.537 0.115 | 6 | 7.388 | -1.388 | 10.05 | 1.34 | 0.00 |
| O23 | 1 | 0.291 0.265 0.171 | 6 | 7.451 | -1.451 | 12.15 | 1.43 | 0.00 |
| O24 | 1 | 0.301 0.784 0.372 | 6 | 7.152 | -1.152 | 10.25 | 1.35 | +0.01 |
| O25 | 1 | 0.052 0.995 0.010 | 6 | 7.450 | -1.450 | 12.88 | 1.45 | 0.00 |
| O26 | 1 | 0.945 0.009 0.741 | 6 | 7.473 | -1.473 | 12.55 | 1.44 | 0.00 |
| O27 | 1 | 0.981 0.771 0.491 | 6 | 7.240 | -1.240 | 12.89 | 1.45 | 0.00 |
| O28 | 1 | 0.585 0.772 0.525 | 6 | 7.033 | -1.033 | 11.79 | 1.41 | +0.01 |
| O29 | 1 | 0.758 0.018 0.121 | 6 | 7.086 | -1.086 | 12.47 | 1.44 | -0.01 |
| O30 | 1 | 0.573 0.507 0.267 | 6 | 7.377 | -1.377 | 11.83 | 1.41 | -0.01 |
| O31 | 1 | 0.433 0.774 0.958 | 6 | 6.904 | -0.904 | 10.39 | 1.35 | +0.01 |
| O32 | 1 | 0.423 0.026 0.195 | 6 | 7.043 | -1.043 | 10.88 | 1.37 | -0.04 |
| O33 | 1 | 0.322 0.483 0.378 | 6 | 7.448 | -1.448 | 12.06 | 1.42 | -0.01 |
| O34 | 1 | 0.127 0.499 0.814 | 6 | 7.218 | -1.218 | 11.85 | 1.41 | 0.00 |
| O35 | 1 | 0.137 0.723 0.101 | 6 | 7.121 | -1.121 | 11.86 | 1.41 | -0.02 |
| O36 | 1 | 0.019 0.771 0.812 | 6 | 7.461 | -1.461 | 12.34 | 1.43 | -0.01 |

For an error bar the charges were found again in r²SCAN+U with lighter settings: 500 eV, a 1×1×1 mesh, a grid of 120×128×128 points and no rVV10.

```
* Integrated atomic properties
# Integrable properties 1 to 4
# Id   cp   ncp   Name  Z   mult     Volume            Pop             Lap          electrons
  1    1    1      O    8   --   6.32738377E+01  9.12099013E+00  1.46766976E-02  7.06204393E+00
  2    2    2      O    8   --   6.51589438E+01  9.07839990E+00 -1.07234240E-01  7.03930506E+00
  3    3    3      O    8   --   8.30353876E+01  9.37171306E+00  3.51978027E-01  7.37904208E+00
  4    4    4      O    8   --   6.68492798E+01  9.36378172E+00  1.74134845E+00  7.39223551E+00
  5    5    5      O    8   --   7.89473664E+01  9.46149474E+00 -1.43789629E+00  7.46658910E+00
  6    6    6      O    8   --   7.09935211E+01  9.12802443E+00  8.74686506E-01  7.16077601E+00
  7    7    7      O    8   --   8.37357962E+01  9.45088718E+00  8.53547590E-01  7.46241473E+00
  8    8    8      O    8   --   8.47230706E+01  9.44559473E+00  6.72476353E-02  7.46957694E+00
  9    9    9      O    8   --   8.42564761E+01  9.26064907E+00 -5.00574261E-01  7.27463532E+00
  10   10   10     O    8   --   7.98496761E+01  9.03508315E+00  1.17584623E+00  7.06908839E+00
  11   11   11     O    8   --   8.42337063E+01  9.03993881E+00 -1.08368024E+00  7.03543251E+00
  12   12   12     O    8   --   7.92253983E+01  9.39163827E+00 -3.25165538E+00  7.37783749E+00
  13   13   13     O    8   --   7.12177984E+01  8.86450122E+00 -1.19674854E-01  6.89795587E+00
  14   14   14     O    8   --   7.17827697E+01  8.99723771E+00 -1.40233403E+00  7.03774523E+00
  15   15   15     O    8   --   8.24836517E+01  9.44830369E+00 -1.99262996E+00  7.45715897E+00
  16   16   16     O    8   --   8.24958603E+01  9.14373803E+00  4.99296664E-01  7.16289906E+00
  17   17   17     O    8   --   8.04042676E+01  9.08058574E+00 -1.09163733E+00  7.12393760E+00
  18   18   18     O    8   --   8.54840236E+01  9.42174461E+00  6.48221394E-01  7.45422749E+00
  19   19   19     O    8   --   6.52369246E+01  9.05126256E+00  1.30986557E+00  7.05637560E+00
  20   20   20     O    8   --   6.66996783E+01  9.04757505E+00 -1.31583874E-01  7.04110614E+00
  21   21   21     O    8   --   8.41838807E+01  9.35900293E+00  5.20075617E-01  7.38311853E+00
  22   22   22     O    8   --   6.77890524E+01  9.39122759E+00  7.93700986E-01  7.39139108E+00
  23   23   23     O    8   --   8.19413152E+01  9.65359859E+00  9.42356679E-04  7.44981227E+00
  24   24   24     O    8   --   6.91345262E+01  9.12556303E+00  8.03847979E-01  7.15291062E+00
  25   25   25     O    8   --   8.67894851E+01  9.45301984E+00 -3.07101665E-01  7.44540733E+00
  26   26   26     O    8   --   8.46049163E+01  9.46947432E+00  2.61607837E-01  7.47224367E+00
  27   27   27     O    8   --   8.68269269E+01  9.25668362E+00  2.32961735E-01  7.23790366E+00
  28   28   28     O    8   --   7.95996174E+01  9.08155741E+00  1.11338475E+00  7.03207476E+00
  29   29   29     O    8   --   8.42091930E+01  9.04721149E+00 -6.10689577E-01  7.08402349E+00
  30   30   30     O    8   --   7.99225746E+01  9.39752108E+00 -1.75298796E+00  7.37597887E+00
  31   31   31     O    8   --   7.00725025E+01  8.94181961E+00 -2.19124184E+00  6.90346459E+00
  32   32   32     O    8   --   7.33943207E+01  9.03642131E+00 -2.10718626E+00  7.04793831E+00
  33   33   33     O    8   --   8.12881639E+01  9.41975249E+00 -1.50118991E+00  7.44550421E+00
  34   34   34     O    8   --   7.99328024E+01  9.24067828E+00  7.65773016E-01  7.22003374E+00
  35   35   35     O    8   --   7.99469444E+01  9.10012948E+00 -1.53876503E-01  7.11883201E+00
  36   36   36     O    8   --   8.32538532E+01  9.46254859E+00 -9.26718045E-02  7.45807325E+00
  37   37   37     P    15  --   1.89480838E+01  1.27752611E+01  3.19164840E+00  1.24954027E+00
  38   38   38     P    15  --   2.01544711E+01  1.08640939E+01 -8.92180470E-02  1.25940846E+00
  39   39   39     P    15  --   1.89217073E+01  1.11377809E+01  1.50832484E+00  1.24957928E+00
  40   40   40     P    15  --   2.00717003E+01  1.11971653E+01 -2.67479407E-01  1.25936544E+00
  41   41   41     Cr   24  --   5.31343474E+01  2.15579811E+01  7.35905645E-02  1.20735797E+01
  42   42   42     Cr   24  --   5.31084455E+01  2.15180076E+01 -2.50135658E-01  1.20780305E+01
  43   43   43     Cr   24  --   5.47071847E+01  2.16958263E+01 -4.53577445E-02  1.20435448E+01
  44   44   44     Cr   24  --   5.37740548E+01  2.20467212E+01  2.23979617E-01  1.20411209E+01
  45   45   45     Ga   31  --   5.25200198E+01  2.91961474E+01 -2.56931506E+00  1.10567430E+01
  46   46   46     Ga   31  --   5.44954708E+01  2.76299008E+01  2.82065115E-02  1.10020527E+01
  47   47   47     Ga   31  --   5.13250469E+01  2.82323869E+01 -1.42890497E-01  1.09761603E+01
  48   48   48     Ga   31  --   5.23070381E+01  2.81632356E+01 -4.74758787E-01  1.10531140E+01
  49   49   49     Ru   44  --   7.89585747E+01  4.13502963E+01  1.35495740E+00  1.48246877E+01
  50   50   50     Ru   44  --   8.18397780E+01  4.11642218E+01  4.59012518E-01  1.48330913E+01
  51   51   51     Ru   44  --   8.57327894E+01  4.13844507E+01  1.76913106E-01  1.48830862E+01
  52   52   52     Ru   44  --   8.93195377E+01  4.22119989E+01 -2.84696369E+00  1.48856232E+01
  53   53   53     Ru   44  --   8.34196001E+01  4.12560112E+01  3.09156813E+00  1.47603182E+01
  54   54   54     Ru   44  --   8.12104494E+01  4.10773135E+01  1.26640215E+00  1.47695243E+01
  55   55   55     Ru   44  --   7.81409702E+01  4.11418703E+01 -7.22161433E-01  1.48244570E+01
  56   56   56     Ru   44  --   8.35613437E+01  4.13848977E+01  2.72692307E+00  1.48927976E+01
  57   57   57     Ru   44  --   8.66490473E+01  4.15314633E+01 -1.45386197E+00  1.49076111E+01
  58   58   58     Ru   44  --   9.08027930E+01  4.12161737E+01 -2.31870859E+00  1.48893373E+01
  59   59   59     Ru   44  --   8.25645820E+01  4.17752024E+01  2.50240860E+00  1.47938561E+01
  60   60   60     Ru   44  --   8.08928635E+01  4.11882595E+01  2.38375292E+00  1.47542740E+01
------------------------------------------------------------------------------------------------
  Sum                            4.30953741E+03  1.07533602E+03 -5.93036731E-12  5.35999997E+02
```

critic2 took 7.9 s, reading the grids included, with 16 threads (AMD EPYC).

Then they were found with those settings in the hybrid HSE06, with no U.

```
       N       E                     dE             d eps       ncg     rms          rms(c)
DAV:   1    -0.555830521165E+03   -0.55583E+03   -0.90779E+00  2160   0.176E+01    0.337E+00
DAV:   2    -0.555952115225E+03   -0.12159E+00   -0.10088E+00  2016   0.535E+00    0.321E+00
DAV:   3    -0.555931751933E+03    0.20363E-01   -0.22133E-01  2224   0.207E+00    0.292E+00
DAV:   4    -0.555923850831E+03    0.79011E-02   -0.52328E-02  2352   0.986E-01    0.236E+00
DAV:   5    -0.555921805952E+03    0.20449E-02   -0.12436E-02  1744   0.522E-01    0.183E+00
DAV:   6    -0.555920794751E+03    0.10112E-02   -0.18921E-03   816   0.374E-01    0.138E+00
DAV:   7    -0.555920426711E+03    0.36804E-03   -0.24531E-03   848   0.372E-01    0.104E+00
DAV:   8    -0.555920316013E+03    0.11070E-03   -0.16890E-03   800   0.410E-01    0.789E-01
DAV:   9    -0.555920373314E+03   -0.57301E-04   -0.16595E-03   800   0.372E-01    0.599E-01
DAV:  10    -0.555920501579E+03   -0.12827E-03   -0.15487E-03   800   0.409E-01    0.457E-01
DAV:  11    -0.555920656531E+03   -0.15495E-03   -0.14296E-03   800   0.356E-01    0.350E-01
DAV:  12    -0.555920813894E+03   -0.15736E-03   -0.12687E-03   752   0.379E-01    0.271E-01
DAV:  13    -0.555920958493E+03   -0.14460E-03   -0.11178E-03   720   0.320E-01    0.211E-01
DAV:  14    -0.555921089116E+03   -0.13062E-03   -0.96641E-04   704   0.332E-01
   1 F= -.55592109E+03 E0= -.55592109E+03  d E =-.111491E-13  mag=    -4.0000
```

```
* Integrated atomic properties
# Integrable properties 1 to 4
# Id   cp   ncp   Name  Z   mult     Volume            Pop             Lap          electrons
  1    1    1      O    8   --   6.33151918E+01  9.13035268E+00  1.21651959E-01  7.07124355E+00
  2    2    2      O    8   --   6.50748545E+01  9.08366168E+00 -5.43724773E-02  7.04446167E+00
  3    3    3      O    8   --   8.30202620E+01  9.37309486E+00  3.51242070E-01  7.38049576E+00
  4    4    4      O    8   --   6.68689769E+01  9.36518963E+00  1.70583052E+00  7.39359567E+00
  5    5    5      O    8   --   7.87738615E+01  9.45704992E+00 -1.38444738E+00  7.46211579E+00
  6    6    6      O    8   --   7.10076484E+01  9.13749621E+00  8.31670101E-01  7.17003974E+00
  7    7    7      O    8   --   8.35951162E+01  9.44753298E+00  8.37217993E-01  7.45908662E+00
  8    8    8      O    8   --   8.47700462E+01  9.44673683E+00  9.91161409E-02  7.47075411E+00
  9    9    9      O    8   --   8.45428751E+01  9.27190743E+00 -4.76188493E-01  7.28584014E+00
  10   10   10     O    8   --   8.00751731E+01  9.05074015E+00  1.13275804E+00  7.08451659E+00
  11   11   11     O    8   --   8.42774796E+01  9.04953062E+00 -9.77929184E-01  7.04493657E+00
  12   12   12     O    8   --   7.92005594E+01  9.39175965E+00 -3.24983007E+00  7.37795215E+00
  13   13   13     O    8   --   7.12419708E+01  8.87470119E+00 -1.23025010E-01  6.90806552E+00
  14   14   14     O    8   --   7.17072557E+01  9.00428709E+00 -1.45117514E+00  7.04464175E+00
  15   15   15     O    8   --   8.25294796E+01  9.44796205E+00 -1.93049689E+00  7.45693703E+00
  16   16   16     O    8   --   8.26632025E+01  9.15233614E+00  4.83503005E-01  7.17139140E+00
  17   17   17     O    8   --   8.04632971E+01  9.08827240E+00 -1.09888254E+00  7.13148340E+00
  18   18   18     O    8   --   8.55791819E+01  9.42235851E+00  6.40601249E-01  7.45512662E+00
  19   19   19     O    8   --   6.52912534E+01  9.06100624E+00  1.18574525E+00  7.06591347E+00
  20   20   20     O    8   --   6.66365174E+01  9.05336024E+00 -1.24406101E-01  7.04675671E+00
  21   21   21     O    8   --   8.41542230E+01  9.36002760E+00  5.25024561E-01  7.38421006E+00
  22   22   22     O    8   --   6.78196139E+01  9.39316089E+00  8.04613944E-01  7.39326829E+00
  23   23   23     O    8   --   8.20755415E+01  9.65526471E+00  1.94782811E-03  7.45175809E+00
  24   24   24     O    8   --   6.90001145E+01  9.12941072E+00  7.63075845E-01  7.15660630E+00
  25   25   25     O    8   --   8.69685944E+01  9.45560247E+00 -3.73241750E-01  7.44827072E+00
  26   26   26     O    8   --   8.46762621E+01  9.47093254E+00  3.48524111E-01  7.47379963E+00
  27   27   27     O    8   --   8.69639069E+01  9.26399062E+00  2.26404199E-01  7.24506530E+00
  28   28   28     O    8   --   7.96519423E+01  9.09172293E+00  1.03850474E+00  7.04211685E+00
  29   29   29     O    8   --   8.44510836E+01  9.06210759E+00 -5.30785977E-01  7.09877441E+00
  30   30   30     O    8   --   7.99157732E+01  9.39795861E+00 -1.73443777E+00  7.37637418E+00
  31   31   31     O    8   --   7.00860829E+01  8.95140286E+00 -2.16609608E+00  6.91293508E+00
  32   32   32     O    8   --   7.34706884E+01  9.04683102E+00 -2.14250030E+00  7.05820882E+00
  33   33   33     O    8   --   8.11771673E+01  9.41593715E+00 -1.47334979E+00  7.44176073E+00
  34   34   34     O    8   --   7.99568635E+01  9.24658801E+00  7.49050584E-01  7.22576272E+00
  35   35   35     O    8   --   8.00350230E+01  9.10922027E+00 -1.53900023E-01  7.12771651E+00
  36   36   36     O    8   --   8.31540382E+01  9.45941232E+00 -5.04382625E-02  7.45511017E+00
  37   37   37     P    15  --   1.90271860E+01  1.27867123E+01  3.17289917E+00  1.26078138E+00
  38   38   38     P    15  --   2.02248772E+01  1.08761860E+01 -8.88674029E-02  1.27134149E+00
  39   39   39     P    15  --   1.89982114E+01  1.11491939E+01  1.47965834E+00  1.26085708E+00
  40   40   40     P    15  --   2.01437558E+01  1.12093134E+01 -2.96946723E-01  1.27134169E+00
  41   41   41     Cr   24  --   5.34305250E+01  2.15637941E+01  5.78234403E-02  1.20793324E+01
  42   42   42     Cr   24  --   5.34062863E+01  2.15240885E+01 -2.65964241E-01  1.20840672E+01
  43   43   43     Cr   24  --   5.50844963E+01  2.17032892E+01 -3.36451609E-02  1.20509479E+01
  44   44   44     Cr   24  --   5.41098282E+01  2.20510993E+01  2.10784577E-01  1.20453676E+01
  45   45   45     Ga   31  --   5.18597273E+01  2.91708870E+01 -2.55459735E+00  1.10321426E+01
  46   46   46     Ga   31  --   5.38265126E+01  2.76080622E+01  2.92466780E-02  1.09808835E+01
  47   47   47     Ga   31  --   5.07706524E+01  2.82117062E+01 -1.40953578E-01  1.09560954E+01
  48   48   48     Ga   31  --   5.16297127E+01  2.81376271E+01 -4.84740938E-01  1.10281649E+01
  49   49   49     Ru   44  --   7.89654436E+01  4.13345144E+01  1.56752706E+00  1.48088303E+01
  50   50   50     Ru   44  --   8.19236201E+01  4.11584850E+01  5.47528578E-01  1.48274793E+01
  51   51   51     Ru   44  --   8.57960210E+01  4.13797383E+01  8.71717683E-02  1.48779430E+01
  52   52   52     Ru   44  --   8.92284439E+01  4.21992557E+01 -2.91215487E+00  1.48729171E+01
  53   53   53     Ru   44  --   8.31448264E+01  4.12233490E+01  3.06112648E+00  1.47278362E+01
  54   54   54     Ru   44  --   8.12682553E+01  4.10674716E+01  1.29716459E+00  1.47595704E+01
  55   55   55     Ru   44  --   7.81750261E+01  4.11284338E+01 -6.66724896E-01  1.48110432E+01
  56   56   56     Ru   44  --   8.36838352E+01  4.13818814E+01  2.62429886E+00  1.48899246E+01
  57   57   57     Ru   44  --   8.66975745E+01  4.15266066E+01 -1.59452857E+00  1.49024925E+01
  58   58   58     Ru   44  --   9.07147393E+01  4.12052271E+01 -2.35491859E+00  1.48783586E+01
  59   59   59     Ru   44  --   8.23296874E+01  4.17452917E+01  2.49070122E+00  1.47640884E+01
  60   60   60     Ru   44  --   8.09070428E+01  4.11751556E+01  2.41713266E+00  1.47410980E+01
------------------------------------------------------------------------------------------------
  Sum                            4.30953741E+03  1.07533628E+03 -5.61239943E-12  5.35999997E+02
```

The error bar is the root of the sum of the squares of the two changes in each element's mean. It covers the settings and the choice between these two functionals, and not the choice of how to divide space.

| Element | First run (e) | Lighter settings (e) | HSE06 (e) | ± |
| --- | --- | --- | --- | --- |
| Cr | +1.941 | +1.941 | +1.935 | 0.006 |
| Ga | +1.981 | +1.978 | +2.001 | 0.023 |
| P | +3.760 | +3.746 | +3.734 | 0.018 |
| Ru | +1.161 | +1.165 | +1.178 | 0.014 |
| O | -1.240 | -1.240 | -1.245 | 0.005 |

Hirshfeld's rule divides space otherwise. It shares the density at each point among the atoms in proportion to their free, neutral densities, and usually gives smaller charges. Here it was applied to the smooth valence density of the first run.

```
* Integrated atomic properties
# Integrable properties 1 to 4
# Id   cp   ncp   Name  Z   mult     Volume            Pop             Lap          electrons
  1    1    1      O    8   --   4.47474707E+01  8.35503478E+00 -2.12424177E+00  6.25357609E+00
  2    2    2      O    8   --   4.64364456E+01  8.35394908E+00 -2.03249689E+00  6.28389849E+00
  3    3    3      O    8   --   5.21340058E+01  8.23649012E+00 -2.56532016E+00  6.22968626E+00
  4    4    4      O    8   --   4.31037147E+01  8.19895911E+00 -2.75684878E+00  6.19925804E+00
  5    5    5      O    8   --   4.98246392E+01  8.26435083E+00 -2.62273991E+00  6.25839675E+00
  6    6    6      O    8   --   4.83044218E+01  8.30835376E+00 -2.21373206E+00  6.32331512E+00
  7    7    7      O    8   --   5.22064858E+01  8.27746124E+00 -2.62356842E+00  6.26698320E+00
  8    8    8      O    8   --   5.09650876E+01  8.26648942E+00 -2.69483492E+00  6.26041630E+00
  9    9    9      O    8   --   5.23289500E+01  8.33688530E+00 -2.26476432E+00  6.35027024E+00
  10   10   10     O    8   --   5.34376609E+01  8.29679070E+00 -2.01335360E+00  6.29370132E+00
  11   11   11     O    8   --   5.66601257E+01  8.38664812E+00 -1.90465699E+00  6.33451155E+00
  12   12   12     O    8   --   5.15201984E+01  8.23295270E+00 -2.53577552E+00  6.21510300E+00
  13   13   13     O    8   --   5.21110543E+01  8.22730985E+00 -1.81324056E+00  6.24555980E+00
  14   14   14     O    8   --   4.96609259E+01  8.30517328E+00 -2.05205236E+00  6.27758872E+00
  15   15   15     O    8   --   5.20081914E+01  8.24012711E+00 -2.49215260E+00  6.23027215E+00
  16   16   16     O    8   --   5.47649313E+01  8.32614270E+00 -2.04796624E+00  6.34556014E+00
  17   17   17     O    8   --   5.45456729E+01  8.33239192E+00 -1.95522229E+00  6.34460038E+00
  18   18   18     O    8   --   5.35577816E+01  8.28783788E+00 -2.50266558E+00  6.24224917E+00
  19   19   19     O    8   --   4.57489339E+01  8.25210166E+00 -2.10858646E+00  6.25148548E+00
  20   20   20     O    8   --   4.73012296E+01  8.27673399E+00 -2.04222435E+00  6.28381257E+00
  21   21   21     O    8   --   5.23507424E+01  8.22781538E+00 -2.58099043E+00  6.22897636E+00
  22   22   22     O    8   --   4.35855802E+01  8.19455746E+00 -2.75474047E+00  6.20140682E+00
  23   23   23     O    8   --   5.12996942E+01  8.23511372E+00 -2.62857676E+00  6.21960993E+00
  24   24   24     O    8   --   4.77464500E+01  8.31490801E+00 -2.15634399E+00  6.34367714E+00
  25   25   25     O    8   --   5.38350838E+01  8.23297178E+00 -2.59603515E+00  6.23371404E+00
  26   26   26     O    8   --   5.08153355E+01  8.26715366E+00 -2.68966985E+00  6.26072125E+00
  27   27   27     O    8   --   5.51193576E+01  8.36143887E+00 -2.16236882E+00  6.38274743E+00
  28   28   28     O    8   --   5.41724679E+01  8.33658381E+00 -1.92787264E+00  6.31875750E+00
  29   29   29     O    8   --   5.51958354E+01  8.30965557E+00 -2.00015237E+00  6.31203885E+00
  30   30   30     O    8   --   5.17433876E+01  8.22410715E+00 -2.53648744E+00  6.21404856E+00
  31   31   31     O    8   --   5.13561704E+01  8.23532910E+00 -1.83882456E+00  6.24563400E+00
  32   32   32     O    8   --   4.99154126E+01  8.28887969E+00 -2.11008111E+00  6.25705198E+00
  33   33   33     O    8   --   5.20874848E+01  8.26485568E+00 -2.40494143E+00  6.26573495E+00
  34   34   34     O    8   --   5.23996296E+01  8.34719418E+00 -2.19937069E+00  6.34788812E+00
  35   35   35     O    8   --   5.43901841E+01  8.33031956E+00 -1.96327321E+00  6.33978819E+00
  36   36   36     O    8   --   5.26801273E+01  8.29597633E+00 -2.46179139E+00  6.27855126E+00
  37   37   37     P    15  --   8.54353133E+01  1.47728728E+01  6.17201601E+00  4.56097213E+00
  38   38   38     P    15  --   9.44327936E+01  1.46221542E+01  6.10553242E+00  4.55159169E+00
  39   39   39     P    15  --   8.59632615E+01  1.44469822E+01  6.15579119E+00  4.56638631E+00
  40   40   40     P    15  --   9.37626605E+01  1.42484768E+01  6.08735036E+00  4.56182326E+00
  41   41   41     Cr   24  --   9.65827471E+01  2.58516280E+01  3.57768252E+00  1.34177589E+01
  42   42   42     Cr   24  --   9.72141573E+01  2.29797620E+01  3.63018643E+00  1.34228273E+01
  43   43   43     Cr   24  --   1.04686765E+02  2.28380606E+01  3.67701262E+00  1.33744680E+01
  44   44   44     Cr   24  --   1.01847668E+02  2.28338207E+01  3.65964043E+00  1.33697452E+01
  45   45   45     Ga   31  --   1.01082260E+02  3.47420906E+01  3.72143066E+00  1.25588671E+01
  46   46   46     Ga   31  --   1.10512571E+02  3.06247820E+01  3.75329227E+00  1.24923644E+01
  47   47   47     Ga   31  --   1.04994900E+02  2.98481465E+01  3.91541053E+00  1.24946371E+01
  48   48   48     Ga   31  --   9.93214933E+01  2.95949843E+01  3.76812179E+00  1.25540179E+01
  49   49   49     Ru   44  --   1.05407763E+02  4.23271063E+01  2.28957488E+00  1.56903083E+01
  50   50   50     Ru   44  --   1.04578216E+02  4.22378461E+01  2.41769127E+00  1.56971022E+01
  51   51   51     Ru   44  --   1.09135453E+02  4.28074662E+01  2.38289920E+00  1.56839416E+01
  52   52   52     Ru   44  --   1.12628318E+02  4.23999636E+01  2.27252898E+00  1.56629396E+01
  53   53   53     Ru   44  --   1.09731815E+02  4.35083124E+01  2.30624077E+00  1.56620630E+01
  54   54   54     Ru   44  --   1.04913350E+02  4.49711799E+01  2.48423224E+00  1.56601943E+01
  55   55   55     Ru   44  --   1.03823725E+02  4.20952595E+01  2.29069617E+00  1.56939921E+01
  56   56   56     Ru   44  --   1.04719186E+02  4.56307311E+01  2.34338801E+00  1.57107335E+01
  57   57   57     Ru   44  --   1.09944115E+02  4.25615310E+01  2.34849087E+00  1.56824510E+01
  58   58   58     Ru   44  --   1.15405059E+02  4.20819949E+01  2.25261063E+00  1.56573896E+01
  59   59   59     Ru   44  --   1.08570815E+02  4.30780655E+01  2.27835852E+00  1.56820111E+01
  60   60   60     Ru   44  --   1.04782133E+02  4.23315463E+01  2.48778531E+00  1.56508248E+01
------------------------------------------------------------------------------------------------
  Sum                            4.30953741E+03  1.09166381E+03  8.06839040E-11  5.36000001E+02
```

critic2 took 35.6 s, reading the grids included, with 16 threads (Intel(R) Xeon(R) Processor @ 2.80GHz).

| Element | Valence | Mean N | Hirshfeld charge (e) | Bader charge (e) |
| --- | --- | --- | --- | --- |
| Cr | 14 | 13.396 | +0.604 | +1.941 |
| Ga | 13 | 12.525 | +0.475 | +1.981 |
| P | 5 | 4.560 | +0.440 | +3.760 |
| Ru | 16 | 15.678 | +0.322 | +1.161 |
| O | 6 | 6.276 | -0.276 | -1.240 |

The nominal charges are oxidation states that were assumed with the composition, and not calculated, so they need not be this structure's. Against them the mean Bader charges are Cr +1.94 for +3 (65%), Ga +1.98 for +3 (66%), P +3.76 for +3 (125%), Ru +1.16 for +3 (39%) and O -1.24 for -2 (62%).

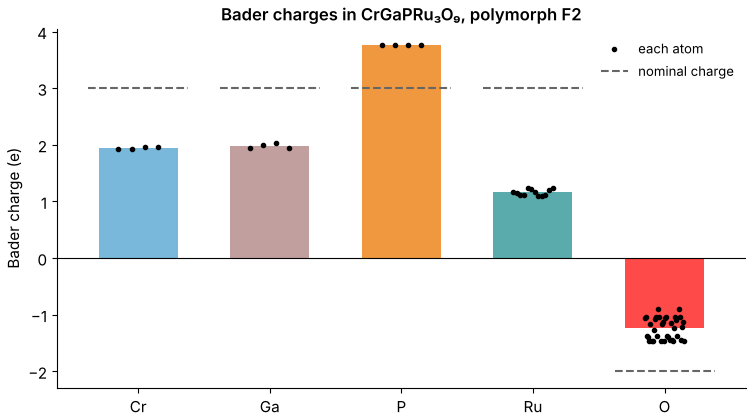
The Bader charge of each atom (dots) and each element's mean (bars), with the assumed nominal charges (dashed).

Neighbours are pairs with no third atom in the sphere that they span, and within 1.2 times either atom's nearest distance, with each distance scaled by the two covalent radii. A contact with under a fifth of the density of the densest one between the same elements is left out, as is one whose line dips twice. Along each pair's straight line the density of all electrons was interpolated, and its least value found. That lies close to the bond critical point of an unbent bond. It is low where closed shells touch, and higher where electrons are shared. Its place divides the distance into two radii.

| Pair | Distance (Å) | In the cell | Least density (e/Å³) | First radius (Å) | Second radius (Å) |
| --- | --- | --- | --- | --- | --- |
| P3–O33 | 1.482 | 1 | 1.691 | 0.61 | 0.87 |
| P1–O15 | 1.492 | 1 | 1.643 | 0.61 | 0.88 |
| P4–O36 | 1.502 | 1 | 1.614 | 0.62 | 0.89 |
| P2–O18 | 1.515 | 1 | 1.563 | 0.62 | 0.89 |
| P1–O5 | 1.532 | 1 | 1.526 | 0.61 | 0.92 |
| P3–O23 | 1.532 | 1 | 1.519 | 0.61 | 0.92 |
| P1–O12 | 1.544 | 1 | 1.508 | 0.62 | 0.93 |
| P3–O30 | 1.545 | 1 | 1.501 | 0.62 | 0.93 |
| P2–O7 | 1.549 | 1 | 1.468 | 0.62 | 0.93 |
| P2–O8 | 1.550 | 1 | 1.476 | 0.62 | 0.93 |
| P4–O25 | 1.550 | 1 | 1.462 | 0.62 | 0.93 |
| P4–O26 | 1.550 | 1 | 1.472 | 0.62 | 0.93 |
| P2–O21 | 1.553 | 1 | 1.454 | 0.62 | 0.93 |
| P4–O3 | 1.558 | 1 | 1.442 | 0.62 | 0.93 |
| P1–O4 | 1.585 | 1 | 1.361 | 0.63 | 0.95 |
| P3–O22 | 1.590 | 1 | 1.345 | 0.64 | 0.95 |
| Ru7–O31 | 1.911 | 1 | 1.008 | 0.99 | 0.92 |
| Ru1–O13 | 1.915 | 1 | 1.002 | 1.00 | 0.92 |
| Ru1–O2 | 1.954 | 1 | 0.855 | 1.02 | 0.94 |
| Ru11–O19 | 1.957 | 1 | 0.844 | 1.02 | 0.94 |
| Ru5–O1 | 1.958 | 1 | 0.847 | 1.02 | 0.94 |
| Ru7–O20 | 1.962 | 1 | 0.835 | 1.02 | 0.94 |
| Ru3–O10 | 1.970 | 1 | 0.843 | 1.02 | 0.95 |
| Ru5–O14 | 1.972 | 1 | 0.846 | 1.03 | 0.95 |
| Ru9–O28 | 1.977 | 1 | 0.834 | 1.03 | 0.95 |
| Ru4–O10 | 1.985 | 1 | 0.812 | 1.03 | 0.95 |
| Ru11–O32 | 1.985 | 1 | 0.810 | 1.03 | 0.95 |
| Ru10–O28 | 1.998 | 1 | 0.788 | 1.04 | 0.96 |
| Ru7–O29 | 2.012 | 1 | 0.772 | 1.05 | 0.97 |
| Ru2–O13 | 2.018 | 1 | 0.753 | 1.03 | 0.99 |
| Ru6–O13 | 2.023 | 1 | 0.744 | 1.03 | 0.99 |
| Ru1–O11 | 2.024 | 1 | 0.757 | 1.05 | 0.97 |
| Ru8–O31 | 2.024 | 1 | 0.742 | 1.03 | 0.99 |
| Ru12–O31 | 2.024 | 1 | 0.743 | 1.03 | 0.99 |
| Ru10–O19 | 2.025 | 1 | 0.716 | 1.03 | 0.99 |
| Ru12–O35 | 2.026 | 1 | 0.765 | 1.05 | 0.97 |
| Ru4–O1 | 2.031 | 1 | 0.707 | 1.04 | 1.00 |
| Ru11–O29 | 2.031 | 1 | 0.728 | 1.06 | 0.97 |
| Ru3–O1 | 2.037 | 1 | 0.688 | 1.04 | 1.00 |
| Ru5–O11 | 2.038 | 1 | 0.729 | 1.06 | 0.98 |
| Ru6–O17 | 2.039 | 1 | 0.741 | 1.06 | 0.98 |
| Ru9–O19 | 2.043 | 1 | 0.679 | 1.04 | 1.00 |
| Ru3–O20 | 2.048 | 1 | 0.690 | 1.04 | 1.00 |
| Ru9–O2 | 2.050 | 1 | 0.681 | 1.05 | 1.00 |
| Ru4–O2 | 2.056 | 1 | 0.669 | 1.05 | 1.01 |
| Ru6–O14 | 2.058 | 1 | 0.658 | 1.05 | 1.01 |
| Ru10–O20 | 2.063 | 1 | 0.657 | 1.05 | 1.01 |
| Ru3–O30 | 2.064 | 1 | 0.608 | 1.05 | 1.01 |
| Ru12–O32 | 2.067 | 1 | 0.643 | 1.05 | 1.01 |
| Ru8–O6 | 2.072 | 1 | 0.642 | 1.06 | 1.02 |
| Ru8–O14 | 2.075 | 1 | 0.630 | 1.06 | 1.02 |
| Ru9–O12 | 2.080 | 1 | 0.584 | 1.06 | 1.02 |
| Ru2–O32 | 2.081 | 1 | 0.615 | 1.06 | 1.02 |
| Ru6–O4 | 2.081 | 1 | 0.597 | 1.06 | 1.02 |
| Ru8–O22 | 2.088 | 1 | 0.573 | 1.06 | 1.02 |
| Ru12–O22 | 2.093 | 1 | 0.580 | 1.07 | 1.03 |
| Ru2–O24 | 2.094 | 1 | 0.605 | 1.07 | 1.03 |
| Ru2–O16 | 2.096 | 1 | 0.637 | 1.07 | 1.03 |
| Ru2–O4 | 2.098 | 1 | 0.558 | 1.07 | 1.03 |
| Ru6–O6 | 2.117 | 1 | 0.583 | 1.08 | 1.04 |
| Ru1–O21 | 2.126 | 1 | 0.535 | 1.08 | 1.04 |
| Ru12–O24 | 2.126 | 1 | 0.569 | 1.08 | 1.04 |
| Ru10–O30 | 2.130 | 1 | 0.517 | 1.09 | 1.04 |
| Ru7–O3 | 2.132 | 1 | 0.532 | 1.09 | 1.04 |
| Ru4–O12 | 2.136 | 1 | 0.503 | 1.07 | 1.07 |
| Ru11–O21 | 2.152 | 1 | 0.506 | 1.10 | 1.05 |
| Ru5–O3 | 2.154 | 1 | 0.511 | 1.10 | 1.06 |
| Ru8–O34 | 2.206 | 1 | 0.483 | 1.13 | 1.08 |
| Ru4–O9 | 2.494 | 1 | 0.268 | 1.27 | 1.22 |
| Ga3–O15 | 1.851 | 1 | 0.768 | 0.89 | 0.96 |
| Ga4–O35 | 1.855 | 1 | 0.830 | 0.89 | 0.96 |
| Ga2–O18 | 1.862 | 1 | 0.759 | 0.89 | 0.97 |
| Ga2–O29 | 1.865 | 1 | 0.792 | 0.90 | 0.97 |
| Ga3–O10 | 1.874 | 1 | 0.780 | 0.90 | 0.97 |
| Ga2–O9 | 1.875 | 1 | 0.774 | 0.90 | 0.98 |
| Ga1–O17 | 1.878 | 1 | 0.786 | 0.90 | 0.98 |
| Ga4–O1 | 1.891 | 1 | 0.726 | 0.91 | 0.98 |
| Ga1–O16 | 1.898 | 1 | 0.754 | 0.91 | 0.99 |
| Ga2–O25 | 1.904 | 1 | 0.701 | 0.91 | 0.99 |
| Ga4–O34 | 1.907 | 1 | 0.738 | 0.92 | 0.99 |
| Ga1–O19 | 1.909 | 1 | 0.694 | 0.92 | 0.99 |
| Ga3–O23 | 1.915 | 1 | 0.677 | 0.92 | 1.00 |
| Ga4–O9 | 1.956 | 1 | 0.643 | 0.94 | 1.02 |
| Ga1–O27 | 1.963 | 1 | 0.642 | 0.94 | 1.02 |
| Ga3–O32 | 2.032 | 1 | 0.529 | 0.98 | 1.06 |
| Ga3–O6 | 2.047 | 1 | 0.521 | 0.98 | 1.06 |
| Ga1–O4 | 2.189 | 1 | 0.352 | 1.05 | 1.14 |
| Ga4–O22 | 2.213 | 1 | 0.333 | 1.06 | 1.15 |
| Cr4–O33 | 1.873 | 1 | 0.726 | 0.92 | 0.96 |
| Cr3–O36 | 1.905 | 1 | 0.665 | 0.93 | 0.97 |
| Cr4–O28 | 1.911 | 1 | 0.738 | 0.94 | 0.97 |
| Cr1–O2 | 1.923 | 1 | 0.669 | 0.94 | 0.98 |
| Cr3–O11 | 1.927 | 1 | 0.696 | 0.94 | 0.98 |
| Cr2–O20 | 1.940 | 1 | 0.632 | 0.95 | 0.99 |
| Cr1–O17 | 1.949 | 1 | 0.669 | 0.96 | 0.99 |
| Cr2–O16 | 1.951 | 1 | 0.675 | 0.94 | 1.01 |
| Cr3–O27 | 1.971 | 1 | 0.628 | 0.95 | 1.02 |
| Cr2–O24 | 1.972 | 1 | 0.620 | 0.95 | 1.03 |
| Cr2–O35 | 1.981 | 1 | 0.608 | 0.95 | 1.03 |
| Cr3–O7 | 1.984 | 1 | 0.552 | 0.95 | 1.03 |
| Cr4–O24 | 1.988 | 1 | 0.591 | 0.95 | 1.03 |
| Cr1–O6 | 1.990 | 1 | 0.590 | 0.96 | 1.03 |
| Cr4–O5 | 1.996 | 1 | 0.537 | 0.98 | 1.02 |
| Cr1–O34 | 2.006 | 1 | 0.579 | 0.96 | 1.04 |
| Cr4–O14 | 2.042 | 1 | 0.497 | 0.98 | 1.06 |
| Cr1–O9 | 2.073 | 1 | 0.472 | 1.00 | 1.08 |
| Cr1–O26 | 2.091 | 1 | 0.422 | 1.00 | 1.09 |
| Cr2–O27 | 2.095 | 1 | 0.455 | 1.01 | 1.09 |
| Cr2–O8 | 2.112 | 1 | 0.401 | 1.01 | 1.10 |
| Cr3–O5 | 2.145 | 1 | 0.354 | 1.01 | 1.14 |
| Cr3–O34 | 2.268 | 1 | 0.289 | 1.07 | 1.20 |
| Ru1–Ru4 | 2.530 | 1 | 0.535 | 1.26 | 1.26 |
| Ru3–Ru7 | 2.538 | 1 | 0.527 | 1.27 | 1.27 |
| Ru10–Ru7 | 2.552 | 1 | 0.516 | 1.28 | 1.28 |
| Ru12–Ru7 | 2.561 | 1 | 0.502 | 1.28 | 1.28 |
| Ru1–Ru9 | 2.564 | 1 | 0.499 | 1.28 | 1.28 |
| Ru7–Ru8 | 2.566 | 1 | 0.494 | 1.26 | 1.31 |
| Ru1–Ru6 | 2.568 | 1 | 0.495 | 1.28 | 1.28 |
| Ru11–Ru12 | 2.575 | 1 | 0.489 | 1.26 | 1.31 |
| Ru5–Ru6 | 2.580 | 1 | 0.484 | 1.26 | 1.32 |
| Ru1–Ru2 | 2.589 | 1 | 0.474 | 1.27 | 1.32 |
| Ru11–Ru2 | 2.614 | 1 | 0.446 | 1.28 | 1.33 |
| Ru5–Ru8 | 2.635 | 1 | 0.421 | 1.26 | 1.37 |
| Ru11–Ru9 | 2.650 | 1 | 0.412 | 1.30 | 1.35 |
| Ru10–Ru11 | 2.678 | 1 | 0.390 | 1.37 | 1.31 |
| Ru3–Ru5 | 2.694 | 1 | 0.379 | 1.37 | 1.32 |
| Ru4–Ru5 | 2.698 | 1 | 0.373 | 1.38 | 1.32 |
| Ru2–Ru9 | 2.793 | 1 | 0.385 | 1.37 | 1.42 |
| Ru3–Ru8 | 2.827 | 1 | 0.371 | 1.44 | 1.39 |
| Ru10–Ru12 | 2.849 | 1 | 0.351 | 1.42 | 1.42 |
| Ru4–Ru6 | 2.854 | 1 | 0.350 | 1.43 | 1.43 |

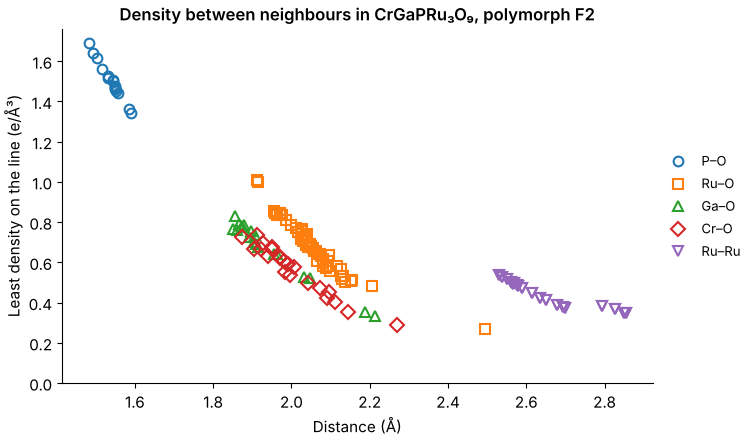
The least electron density on the straight line between each pair of neighbours, against their distance.

This is the density in e/Å³ along the densest contact of each pair of elements, against the share of the way from the first atom to the second.

| Share | P–O, 1.48 Å | Ru–O, 1.91 Å | Ga–O, 1.86 Å | Cr–O, 1.91 Å | Ru–Ru, 2.53 Å |
| --- | --- | --- | --- | --- | --- |
| 0.15 | 47.2 | 42 | 52.6 | 16.5 | 13.9 |
| 0.20 | 19.4 | 13.3 | 24.9 | 11.5 | 8.06 |
| 0.25 | 7.61 | 8.54 | 10.3 | 6.9 | 4.38 |
| 0.30 | 3.34 | 5.47 | 4.34 | 3.66 | 2.2 |
| 0.35 | 1.99 | 3.24 | 2.02 | 1.92 | 1.19 |
| 0.40 | 1.7 | 1.93 | 1.16 | 1.11 | 0.753 |
| 0.45 | 1.77 | 1.28 | 0.869 | 0.793 | 0.58 |
| 0.50 | 2.01 | 1.03 | 0.841 | 0.743 | 0.535 |
| 0.55 | 2.36 | 1.04 | 0.973 | 0.864 | 0.577 |
| 0.60 | 2.82 | 1.25 | 1.26 | 1.15 | 0.745 |
| 0.65 | 3.44 | 1.68 | 1.74 | 1.62 | 1.17 |
| 0.70 | 4.23 | 2.37 | 2.47 | 2.36 | 2.16 |
| 0.75 | 5.19 | 3.42 | 3.54 | 3.47 | 4.29 |
| 0.80 | 6.34 | 4.84 | 4.95 | 4.98 | 7.91 |
| 0.85 | 9.36 | 6.67 | 6.76 | 6.88 | 13.8 |

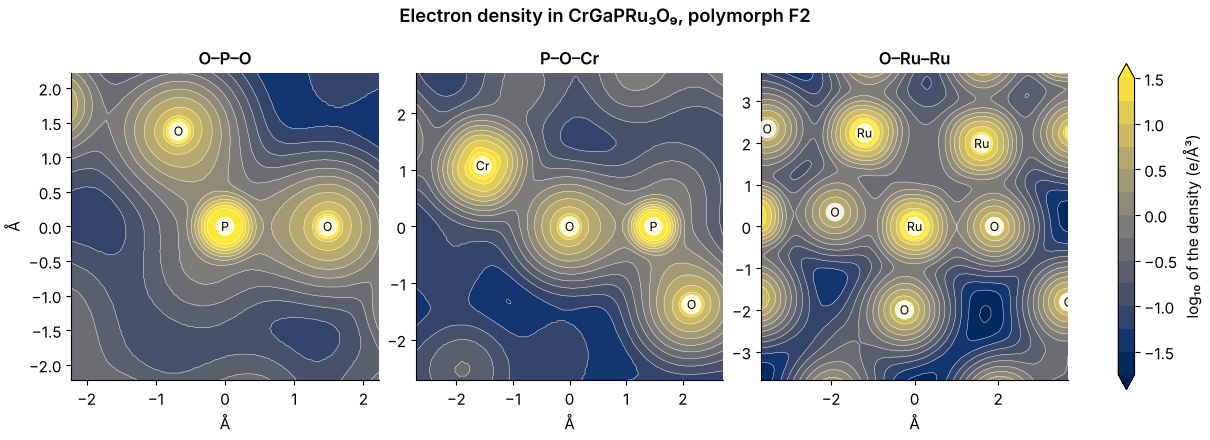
The density of all electrons in planes through O–P–O, P–O–Cr and O–Ru–Ru, with contours a quarter of a decade apart. Atoms within 0.35 Å of a plane are labelled.

The electron localisation function, ELF, is near 1 where electrons pair, 0.5 in a uniform gas, and near 0 between closed shells. It was found from the smooth valence orbitals, as the mean of the two spins', on a grid of 54×54×56 points, so it is only qualitative near a nucleus, and means nothing inside the cores. These are its values along the same lines.

| Share | P–O | Ru–O | Ga–O | Cr–O | Ru–Ru |
| --- | --- | --- | --- | --- | --- |
| 0.25 | 0.29 | 0.69 | 0.04 | 0.65 | 0.65 |
| 0.30 | 0.50 | 0.64 | 0.11 | 0.56 | 0.52 |
| 0.35 | 0.67 | 0.52 | 0.17 | 0.37 | 0.37 |
| 0.40 | 0.77 | 0.35 | 0.18 | 0.19 | 0.32 |
| 0.45 | 0.82 | 0.22 | 0.21 | 0.13 | 0.35 |
| 0.50 | 0.84 | 0.21 | 0.34 | 0.25 | 0.38 |
| 0.55 | 0.85 | 0.35 | 0.56 | 0.52 | 0.35 |
| 0.60 | 0.84 | 0.59 | 0.75 | 0.75 | 0.31 |
| 0.65 | 0.81 | 0.76 | 0.83 | 0.85 | 0.36 |
| 0.70 | 0.75 | 0.81 | 0.83 | 0.86 | 0.50 |
| 0.75 | 0.65 | 0.79 | 0.79 | 0.83 | 0.64 |

| Pair | Mean ELF where the density is least |
| --- | --- |
| P–O | 0.80 |
| Ru–O | 0.18 |
| Ga–O | 0.22 |
| Cr–O | 0.14 |
| Ru–Ru | 0.35 |

Its maxima above 0.6 that lie over 0.45 Å from every nucleus mark bonding pairs, lone pairs, or the closed outer shell of an anion or a cation. One this close to a heavy atom can lie inside its core. In a void with almost no density the function is unreliable. Those over 0.5 Å beyond the nearest atom's covalent radius aren't listed. This is the highest beside each site.

| Nearest site | ELF | Fractional position | Distance (Å) | Next nearest | Its distance (Å) |
| --- | --- | --- | --- | --- | --- |
| O31 | 0.90 | 0.426 0.815 0.911 | 0.59 | P1 | 2.00 |
| O13 | 0.90 | 0.426 0.315 0.411 | 0.61 | O33 | 2.01 |
| O12 | 0.89 | 0.611 0.981 0.821 | 0.63 | P1 | 1.93 |
| O30 | 0.89 | 0.611 0.481 0.321 | 0.64 | P3 | 1.91 |
| O17 | 0.89 | 0.111 0.259 0.554 | 0.60 | Ga1 | 2.14 |
| O35 | 0.89 | 0.111 0.759 0.054 | 0.61 | Ga4 | 2.06 |
| O25 | 0.88 | 0.093 0.963 0.054 | 0.63 | P4 | 1.91 |
| O16 | 0.88 | 0.130 0.037 0.286 | 0.60 | Ga2 | 2.21 |
| O23 | 0.88 | 0.296 0.222 0.214 | 0.57 | P3 | 1.82 |
| O3 | 0.88 | 0.704 0.815 0.839 | 0.60 | P4 | 1.91 |
| O15 | 0.88 | 0.278 0.926 0.911 | 0.62 | P1 | 1.79 |
| O21 | 0.88 | 0.722 0.315 0.339 | 0.60 | P2 | 1.82 |
| O18 | 0.88 | 0.093 0.278 0.339 | 0.61 | P2 | 1.83 |
| O4 | 0.88 | 0.241 0.019 0.607 | 0.57 | Ga1 | 1.65 |
| O29 | 0.88 | 0.722 0.037 0.071 | 0.57 | Ga2 | 2.07 |
| O22 | 0.88 | 0.241 0.519 0.089 | 0.59 | Ga4 | 1.64 |
| O20 | 0.88 | 0.907 0.759 0.214 | 0.58 | Cr2 | 1.39 |
| O11 | 0.88 | 0.741 0.537 0.571 | 0.59 | Ru1 | 2.15 |
| O7 | 0.88 | 0.111 0.463 0.536 | 0.61 | P2 | 1.87 |
| O33 | 0.88 | 0.296 0.426 0.411 | 0.59 | P3 | 1.79 |
| O14 | 0.88 | 0.389 0.556 0.643 | 0.62 | Cr4 | 1.44 |
| O5 | 0.88 | 0.296 0.722 0.714 | 0.55 | P1 | 1.85 |
| O10 | 0.88 | 0.648 0.259 0.071 | 0.61 | Ru3 | 2.15 |
| O2 | 0.88 | 0.907 0.259 0.714 | 0.58 | Cr1 | 1.37 |
| O36 | 0.88 | 0.074 0.759 0.857 | 0.61 | P4 | 1.87 |
| O8 | 0.87 | 0.963 0.500 0.179 | 0.60 | P2 | 1.93 |
| O26 | 0.87 | 0.944 0.981 0.679 | 0.60 | P4 | 1.88 |
| O34 | 0.87 | 0.111 0.537 0.768 | 0.58 | Cr3 | 1.70 |
| O28 | 0.87 | 0.630 0.759 0.571 | 0.57 | Ru9 | 2.09 |
| O9 | 0.87 | 0.019 0.278 0.929 | 0.61 | Cr1 | 1.48 |
| O24 | 0.87 | 0.222 0.759 0.357 | 0.62 | Cr2 | 1.39 |
| O32 | 0.87 | 0.389 0.056 0.143 | 0.63 | Ga3 | 1.43 |
| O6 | 0.87 | 0.222 0.259 0.857 | 0.64 | Cr1 | 1.41 |
| O27 | 0.86 | 0.907 0.741 0.464 | 0.59 | Ru10 | 2.06 |
| O19 | 0.86 | 0.815 0.037 0.393 | 0.62 | Ru11 | 1.51 |
| O1 | 0.86 | 0.815 0.537 0.893 | 0.55 | Ru5 | 1.54 |
| Ru6 | 0.82 | 0.352 0.241 0.696 | 0.54 | O6 | 1.78 |
| Ru12 | 0.81 | 0.352 0.741 0.196 | 0.53 | O24 | 1.79 |
| Ru2 | 0.81 | 0.352 0.981 0.446 | 0.60 | O24 | 1.74 |
| Ru10 | 0.81 | 0.648 0.704 0.375 | 0.58 | O28 | 1.72 |
| Ru3 | 0.81 | 0.667 0.463 0.125 | 0.57 | O10 | 1.70 |
| Ru8 | 0.81 | 0.444 0.593 0.893 | 0.58 | O31 | 1.74 |
| Ru9 | 0.81 | 0.667 0.963 0.536 | 0.58 | O28 | 1.59 |
| Ru4 | 0.81 | 0.667 0.222 0.786 | 0.58 | O2 | 1.76 |
| Ru11 | 0.80 | 0.685 0.000 0.286 | 0.54 | O19 | 1.69 |
| Ru5 | 0.80 | 0.704 0.593 0.768 | 0.59 | O11 | 1.73 |
| Ru1 | 0.80 | 0.593 0.241 0.571 | 0.51 | O13 | 1.67 |
| Ru7 | 0.79 | 0.648 0.741 0.018 | 0.54 | O3 | 1.75 |
| Cr3 | 0.79 | 0.981 0.667 0.643 | 0.50 | O36 | 1.68 |
| Cr1 | 0.79 | 0.093 0.222 0.768 | 0.50 | O17 | 1.66 |
| Cr4 | 0.78 | 0.370 0.667 0.482 | 0.47 | O24 | 1.67 |
| Cr2 | 0.78 | 0.093 0.778 0.339 | 0.48 | O24 | 1.74 |

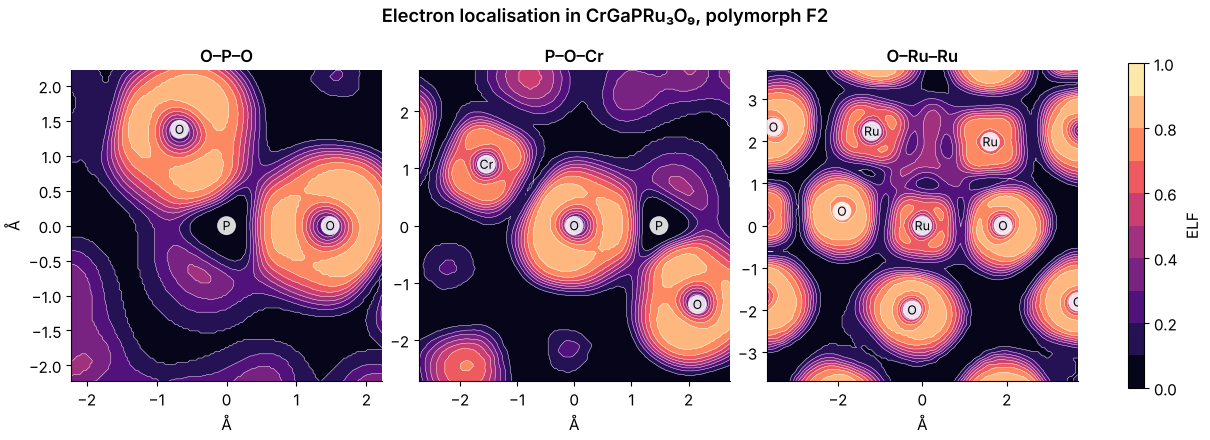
The electron localisation function of the valence electrons in planes through O–P–O, P–O–Cr and O–Ru–Ru. Atoms within 0.35 Å of a plane are labelled, and values inside their cores mean nothing. Any specks or ragged edges where the density is low are numerical noise.

VASP averages an electron's electrostatic energy in the smooth density over a small sphere round each nucleus. Between atoms of one element, a lower energy tends to bind the core electrons more tightly. It isn't a core level, which also feels exchange and correlation, and the true shape of the atom's own shells inside its sphere. So calculated core levels can split by more or less. These are VASP's values in eV, with the atoms in order of atomic number.

```
 average (electrostatic) potential at core
       1-118.0425       2-118.0252       3-117.8425       4-118.6375       5-118.0401
       6-117.1253       7-117.7114       8-117.6404       9-116.8962      10-117.2916
      11-116.7336      12-118.1868      13-117.4641      14-117.8268      15-117.5496
      16-116.3973      17-116.3759      18-117.3243      19-118.0386      20-117.9680
      21-117.8853      22-118.6583      23-118.0172      24-117.0722      25-117.6793
      26-117.6344      27-116.4580      28-117.1371      29-116.8792      30-118.1755
      31-117.5420      32-117.8033      33-117.2808      34-116.7529      35-116.4398
      36-117.0586      37-133.2861      38-132.9738      39-133.1673      40-132.8355
      41 -96.4460      42 -96.3024      43 -96.6916      44 -96.7735      45-113.2870
      46-113.7032      47-113.8123      48-113.4612      49 -97.2431      50 -96.5609
      51 -96.6266      52 -96.6948      53 -96.8681      54 -96.8965      55 -97.2513
      56 -96.5492      57 -96.6156      58 -96.6573      59 -96.7631      60 -96.9679
```

| Site | Energy at the core (eV) | Below the element's mean (eV) | Madelung potential of the Bader charges (V) | Of the nominal charges (V) |
| --- | --- | --- | --- | --- |
| Cr1 | -96.446 | -0.11 | -23.72 | -38.96 |
| Cr2 | -96.302 | -0.25 | -23.65 | -39.48 |
| Cr3 | -96.692 | +0.14 | -24.52 | -42.69 |
| Cr4 | -96.773 | +0.22 | -23.33 | -38.87 |
| Ga1 | -113.287 | -0.28 | -23.79 | -39.47 |
| Ga2 | -113.703 | +0.14 | -24.54 | -42.36 |
| Ga3 | -113.812 | +0.25 | -23.51 | -38.67 |
| Ga4 | -113.461 | -0.10 | -23.80 | -38.90 |
| P1 | -133.286 | +0.22 | -42.64 | -46.25 |
| P2 | -132.974 | -0.09 | -44.77 | -51.83 |
| P3 | -133.167 | +0.10 | -42.62 | -46.44 |
| P4 | -132.835 | -0.23 | -44.74 | -51.76 |
| Ru1 | -97.243 | +0.44 | -10.57 | -18.30 |
| Ru2 | -96.561 | -0.25 | -11.79 | -22.89 |
| Ru3 | -96.627 | -0.18 | -11.37 | -21.79 |
| Ru4 | -96.695 | -0.11 | -10.84 | -20.76 |
| Ru5 | -96.868 | +0.06 | -11.41 | -18.88 |
| Ru6 | -96.897 | +0.09 | -12.26 | -23.33 |
| Ru7 | -97.251 | +0.44 | -10.47 | -18.14 |
| Ru8 | -96.549 | -0.26 | -11.05 | -22.05 |
| Ru9 | -96.616 | -0.19 | -11.12 | -21.45 |
| Ru10 | -96.657 | -0.15 | -10.90 | -20.99 |
| Ru11 | -96.763 | -0.04 | -11.06 | -18.51 |
| Ru12 | -96.968 | +0.16 | -12.39 | -23.42 |
| O1 | -118.043 | +0.55 | +13.04 | +31.03 |
| O2 | -118.025 | +0.54 | +12.22 | +30.14 |
| O3 | -117.843 | +0.35 | +20.40 | +25.25 |
| O4 | -118.638 | +1.15 | +23.19 | +29.10 |
| O5 | -118.040 | +0.55 | +22.07 | +19.20 |
| O6 | -117.125 | -0.36 | +14.80 | +27.52 |
| O7 | -117.711 | +0.22 | +20.56 | +15.79 |
| O8 | -117.640 | +0.15 | +20.95 | +19.28 |
| O9 | -116.896 | -0.59 | +14.81 | +20.89 |
| O10 | -117.292 | -0.20 | +13.29 | +29.18 |
| O11 | -116.734 | -0.76 | +11.19 | +24.85 |
| O12 | -118.187 | +0.70 | +21.94 | +28.81 |
| O13 | -117.464 | -0.02 | +9.74 | +25.25 |
| O14 | -117.827 | +0.34 | +11.58 | +28.18 |
| O15 | -117.550 | +0.06 | +22.60 | +17.89 |
| O16 | -116.397 | -1.09 | +10.88 | +18.05 |
| O17 | -116.376 | -1.11 | +10.79 | +17.58 |
| O18 | -117.324 | -0.16 | +20.93 | +14.95 |
| O19 | -118.039 | +0.55 | +12.75 | +30.81 |
| O20 | -117.968 | +0.48 | +12.19 | +29.69 |
| O21 | -117.885 | +0.40 | +20.40 | +25.01 |
| O22 | -118.658 | +1.17 | +23.18 | +29.29 |
| O23 | -118.017 | +0.53 | +21.74 | +18.09 |
| O24 | -117.072 | -0.42 | +14.71 | +27.30 |
| O25 | -117.679 | +0.19 | +20.28 | +15.22 |
| O26 | -117.634 | +0.15 | +21.05 | +19.20 |
| O27 | -116.458 | -1.03 | +13.49 | +18.96 |
| O28 | -117.137 | -0.35 | +12.31 | +28.68 |
| O29 | -116.879 | -0.61 | +12.40 | +26.16 |
| O30 | -118.175 | +0.69 | +21.99 | +28.83 |
| O31 | -117.542 | +0.05 | +9.95 | +25.68 |
| O32 | -117.803 | +0.31 | +11.67 | +27.39 |
| O33 | -117.281 | -0.21 | +22.20 | +17.68 |
| O34 | -116.753 | -0.74 | +11.92 | +19.32 |
| O35 | -116.440 | -1.05 | +10.85 | +17.63 |
| O36 | -117.059 | -0.43 | +20.90 | +15.10 |

The Madelung potentials are Ewald sums over point charges at the other nuclei. A higher one binds electrons more tightly, but it leaves out the atom's own charge and the shapes of its neighbours, so it need not follow small shifts. Their energy, E = ½ Σ qV, is -16.24 eV per atom with the Bader charges and -33.21 with the nominal ones.

## Elastic constants of CrGaPRu3O9, polymorph F2

The elastic tensor says how hard the crystal is to deform in each way, and so whether it is mechanically stable, how stiff a polycrystal or a film of it would be, and how fast sound travels in it. It is found here by straining the cell a little, relaxing the atoms and reading the stress.

The values are for this polymorph's structure F2-1.

### The set-up

The calculations are in VASP, with the projector augmented-wave method, plane waves up to 600 eV and r²SCAN+rVV10 with a Hubbard U of 2.3 eV on Cr's d shell (fitted to HSE06's moment) and 1.2 eV on Ru's d shell (fitted to half of HSE06's gap). The cell has 60 atoms, and its k-mesh is 3×3×2, centred on Γ. There is no spin–orbit coupling. Every distorted cell keeps that mesh and the same Fourier grids, of which the finer is 180×180×192, so that the errors of the grids cancel between cells. VASP calculates one fixed geometry at a time, which is called a point, and a quasi-Newton optimiser outside it moves the atoms between points, with a first guess at the curvatures that it corrects as it goes. The U comes from a separate calculation on this compound, and is held fixed as the cell is strained. No error bar here covers its uncertainty. The spins are in the lowest collinear order that was found for this structure. The cell's moment is 4.00 μB, and the moments within the atoms' spheres are 2.38, 2.38, -2.39, -2.39 μB on Cr and 0.33, -0.21, -0.14, -0.12, -0.89, -0.27, 0.16, -0.13, -0.28, -0.04, -0.84, -0.31 μB on Ru.

The U and these settings move the minimum a little, so the cell was relaxed again, from where an earlier relaxation had ended, and then the atoms alone. The points' volumes were 638.61, 640.24, 645.11, 641.47, 641.47, 641.43, 641.45, 641.43, 641.43, 641.47, 641.41, 641.41, 641.41, 641.41, 641.41, 641.41, 641.41, 641.41, 641.41 and 641.41 Å³. A soft crystal's stress depends strongly on where its atoms sit, so the limit on forces is 3 meV/Å, or 6 after eight points. A relaxation that never meets its limits ends by calculating its best geometry again. VASP's input for the last of these points was:

```
ENCUT = 600
PREC = Normal
LASPH = True
GGA_COMPAT = False
LMAXMIX = 6
LREAL = False
ISIF = 2
ALGO = Normal
EDIFF = 3e-06
NELM = 100
NELMIN = 14
NBANDS = 323
ISMEAR = 0
SIGMA = 0.03
NGXF = 180
NGYF = 180
NGZF = 192
NGX = 54
NGY = 60
NGZ = 60
AMIX = 0.2
AMIX_MAG = 0.6
BMIX_MAG = 0.3
AMIN = 0.03
ISPIN = 2
MAGMOM = 0.0 0.0 0.0 0.0 0.0 0.0 0.0 0.0 0.0 0.0 0.0 0.0 0.0 0.0 0.0 0.0 0.0 0.0 0.0 0.0 0.0 0.0 0.0 0.0 0.0 0.0 0.0 0.0 0.0 0.0 0.0 0.0 0.0 0.0 0.0 0.0 0.0 0.0 0.0 0.0 2.654 2.662 -2.663 -2.678 0.0 0.0 0.0 0.0 0.141 -0.263 0.235 0.238 -1.042 0.297 0.124 -0.176 0.285 0.272 -0.954 0.313
LDAU = True
LDAUTYPE = 2
LDAUL = -1 -1 2 -1 2
LDAUU = 0.0 0.0 2.3 0.0 1.2
LDAUJ = 0 0 0 0 0
METAGGA = R2SCAN
LUSE_VDW = True
IVDW_NL = 2
BPARAM = 11.95
CPARAM = 0.0093
```

The run was last resumed at point 19, which starts the electrons afresh. There they settled in these cycles, whose columns are the step, the energy in eV, its change, the change of the band energy, the number of evaluations, and the residuals of the orbitals and of the density:

```
DAV:   1     0.142768098267E+05    0.14277E+05   -0.27621E+05 13576   0.242E+03
DAV:   2     0.197027555253E+04   -0.12307E+05   -0.11901E+05 13712   0.125E+03
DAV:   3    -0.565165768603E+03   -0.25354E+04   -0.23676E+04 22616   0.535E+02
DAV:   4    -0.949350977400E+03   -0.38419E+03   -0.35896E+03 25832   0.300E+02
DAV:   5    -0.101549262379E+04   -0.66142E+02   -0.61959E+02 25920   0.917E+01
DAV:   6    -0.103439886021E+04   -0.18906E+02   -0.17659E+02 25856   0.449E+01    0.712E+01
DAV:   7    -0.722400883766E+03    0.31200E+03   -0.27087E+02 22848   0.822E+01    0.381E+01
DAV:   8    -0.719604367310E+03    0.27965E+01   -0.14505E+02 24424   0.477E+01    0.257E+01
DAV:   9    -0.724364596515E+03   -0.47602E+01   -0.28459E+01 24496   0.223E+01    0.207E+01
DAV:  10    -0.726853491778E+03   -0.24889E+01   -0.98340E+00 24688   0.139E+01    0.114E+01
DAV:  11    -0.727751707908E+03   -0.89822E+00   -0.42187E+00 24984   0.849E+00    0.520E+00
DAV:  12    -0.728000617947E+03   -0.24891E+00   -0.16045E+00 24520   0.594E+00    0.280E+00
DAV:  13    -0.728063014285E+03   -0.62396E-01   -0.58106E-01 24584   0.371E+00    0.139E+00
DAV:  14    -0.728081863681E+03   -0.18849E-01   -0.16590E-01 25592   0.161E+00    0.101E+00
DAV:  15    -0.728088452016E+03   -0.65883E-02   -0.55949E-02 25640   0.911E-01    0.841E-01
DAV:  16    -0.728092487908E+03   -0.40359E-02   -0.26056E-02 25696   0.522E-01    0.602E-01
DAV:  17    -0.728095750494E+03   -0.32626E-02   -0.15136E-02 24312   0.469E-01    0.314E-01
DAV:  18    -0.728097464514E+03   -0.17140E-02   -0.78714E-03 25512   0.318E-01    0.248E-01
DAV:  19    -0.728098468765E+03   -0.10043E-02   -0.37227E-03 25608   0.184E-01    0.210E-01
DAV:  20    -0.728099424777E+03   -0.95601E-03   -0.34647E-03 24568   0.177E-01    0.142E-01
DAV:  21    -0.728100177506E+03   -0.75273E-03   -0.23826E-03 24560   0.156E-01    0.111E-01
DAV:  22    -0.728100661330E+03   -0.48382E-03   -0.24541E-03 23856   0.141E-01    0.745E-02
DAV:  23    -0.728100977930E+03   -0.31660E-03   -0.10962E-03 24648   0.121E-01    0.683E-02
DAV:  24    -0.728101169258E+03   -0.19133E-03   -0.12334E-03 22008   0.102E-01    0.376E-02
DAV:  25    -0.728101268265E+03   -0.99007E-04   -0.10966E-03 23696   0.963E-02    0.334E-02
DAV:  26    -0.728101346890E+03   -0.78626E-04   -0.39615E-04 23544   0.578E-02    0.221E-02
DAV:  27    -0.728101344462E+03    0.24280E-05   -0.20921E-04 22544   0.408E-02    0.171E-02
DAV:  28    -0.728101385355E+03   -0.40893E-04   -0.90016E-05 20368   0.414E-02    0.238E-02
DAV:  29    -0.728101364521E+03    0.20834E-04   -0.47878E-05 14984   0.251E-02    0.108E-02
DAV:  30    -0.728101371610E+03   -0.70887E-05   -0.41766E-05 15920   0.255E-02    0.969E-03
DAV:  31    -0.728101376102E+03   -0.44924E-05   -0.15785E-05 12176   0.214E-02    0.126E-02
DAV:  32    -0.728101369918E+03    0.61839E-05   -0.81920E-06 11048   0.184E-02    0.862E-03
DAV:  33    -0.728101364556E+03    0.53617E-05   -0.56897E-06 10536   0.165E-02    0.510E-03
DAV:  34    -0.728101364432E+03    0.12395E-06   -0.52091E-06 10488   0.174E-02
```

For each point the next listing has VASP's last cycle, its energy in eV and its stress, and then the largest force. The stress is in kbar, in the order xx, yy, zz, xy, yz, zx, and is positive in compression. Below, stresses are multiplied by −0.1, to be in GPa and positive in tension, and are put in the order xx, yy, zz, yz, xz, xy.

```
point 1
DAV:  30    -0.728062351917E+03    0.25585E-05   -0.23023E-05 12552   0.194E-02
   1 F= -.72806235E+03 E0= -.72806235E+03  d E =-.608051E-45  mag=    -3.9999
  in kB       0.14490     3.31544     1.31414     0.99442     0.06528    -2.96526
  largest force 274.0 meV/Å
point 2
DAV:  22    -0.728078008245E+03    0.28307E-05   -0.10184E-05  9688   0.176E-02
   1 F= -.72807801E+03 E0= -.72807801E+03  d E =-.153551E-23  mag=    -4.0000
  in kB      -8.61179    -6.87862    -7.53086    -1.01839    -0.64387     0.20371
  largest force 313.6 meV/Å
point 3
DAV:  21    -0.728044762815E+03   -0.12552E-05   -0.56635E-06  9592   0.156E-02
   1 F= -.72804476E+03 E0= -.72804476E+03  d E =-.756785E-21  mag=    -4.0000
  in kB     -12.93840   -17.68461   -16.20488     0.11972     1.40459     2.43970
  largest force 454.8 meV/Å
point 4
DAV:  18    -0.728100441095E+03   -0.24243E-05   -0.25487E-05 14560   0.189E-02
   1 F= -.72810044E+03 E0= -.72810044E+03  d E =-.258239E-17  mag=    -4.0000
  in kB      -8.18428    -8.28065    -7.91915    -0.05787    -0.19272    -0.15261
  largest force 54.5 meV/Å
point 5
DAV:  33    -0.728100493955E+03    0.15189E-05   -0.70034E-06 11048   0.177E-02
   1 F= -.72810049E+03 E0= -.72810049E+03  d E =-.215977E-13  mag=    -4.0000
  in kB      -8.13498    -8.25876    -7.90836    -0.06633    -0.18340    -0.14586
  largest force 54.0 meV/Å
point 6
DAV:  11    -0.728100485127E+03    0.12665E-05   -0.10918E-05 12696   0.246E-02
   1 F= -.72810049E+03 E0= -.72810049E+03  d E =-.341643E-52  mag=    -4.0000
  in kB      -8.10495    -7.60791    -8.24410     0.02295     0.18427     0.18390
  largest force 97.3 meV/Å
point 7
DAV:   8    -0.728101182859E+03    0.19920E-05   -0.14796E-05 14360   0.228E-02
   1 F= -.72810118E+03 E0= -.72810118E+03  d E =-.435505E-42  mag=    -4.0000
  in kB      -7.88699    -8.11579    -7.89303     0.06550     0.02124    -0.11993
  largest force 30.4 meV/Å
point 8
DAV:  11    -0.728100851654E+03   -0.38273E-06   -0.87385E-06 11392   0.166E-02
   1 F= -.72810085E+03 E0= -.72810085E+03  d E =-.102136E-30  mag=    -4.0000
  in kB      -8.01049    -7.79825    -7.91161    -0.11359    -0.06960     0.08177
  largest force 31.9 meV/Å
point 9
DAV:   9    -0.728101290696E+03    0.21350E-05   -0.82338E-06 11728   0.236E-02
   1 F= -.72810129E+03 E0= -.72810129E+03  d E =-.415355E-24  mag=    -4.0000
  in kB      -7.91725    -7.86708    -7.89663    -0.00584    -0.03288     0.05592
  largest force 20.0 meV/Å
point 10
DAV:   8    -0.728101225829E+03    0.20826E-05   -0.73043E-06  9728   0.182E-02
   1 F= -.72810123E+03 E0= -.72810123E+03  d E =-.101957E-19  mag=    -4.0000
  in kB      -8.10978    -7.98474    -8.07792    -0.04351    -0.00563     0.03637
  largest force 19.1 meV/Å
point 11
DAV:   9    -0.728101296257E+03   -0.21514E-05   -0.18204E-06  7680   0.162E-02
   1 F= -.72810130E+03 E0= -.72810130E+03  d E =-.232757E-16  mag=    -4.0000
  in kB      -7.92840    -7.86493    -7.90899    -0.00951     0.01597    -0.03727
  largest force 10.5 meV/Å
point 12
DAV:   5    -0.728101296167E+03    0.20576E-07   -0.81343E-07  7408   0.770E-03
   1 F= -.72810130E+03 E0= -.72810130E+03  d E =-.837995E-15  mag=    -4.0000
  in kB      -7.96620    -7.92172    -7.95063    -0.00674     0.00765    -0.02885
  largest force 11.2 meV/Å
point 13
DAV:   7    -0.728101238635E+03    0.70187E-06   -0.15407E-05 15120   0.274E-02
   1 F= -.72810124E+03 E0= -.72810124E+03  d E =-.570986E-13  mag=    -4.0000
  in kB      -7.81507    -7.69971    -7.89409     0.04585    -0.10955     0.20658
  largest force 21.5 meV/Å
point 14
DAV:  36    -0.728101354611E+03   -0.23485E-05   -0.28143E-06 10080   0.162E-02
   1 F= -.72810135E+03 E0= -.72810135E+03  d E =-.251247E-46  mag=    -4.0000
  in kB      -7.93903    -7.91293    -7.93803    -0.00465     0.00552    -0.02535
  largest force 6.2 meV/Å
point 15
DAV:   9    -0.728101324693E+03    0.22243E-05   -0.31976E-06  9384   0.174E-02
   1 F= -.72810132E+03 E0= -.72810132E+03  d E =-.894124E-28  mag=    -4.0000
  in kB      -7.86425    -7.80741    -7.91834     0.03183    -0.06264     0.12356
  largest force 19.2 meV/Å
point 16
DAV:   7    -0.728101311463E+03    0.62301E-06   -0.44041E-06 10528   0.206E-02
   1 F= -.72810131E+03 E0= -.72810131E+03  d E =-.329328E-20  mag=    -4.0000
  in kB      -7.89500    -7.88083    -7.89728     0.00367    -0.03493     0.01591
  largest force 6.7 meV/Å
point 17
DAV:  14    -0.728101302049E+03   -0.18190E-08   -0.60183E-07  7680   0.755E-03
   1 F= -.72810130E+03 E0= -.72810130E+03  d E =-.147917E-12  mag=    -4.0000
  in kB      -7.92095    -7.86789    -7.90866     0.00486    -0.04257     0.02910
  largest force 12.8 meV/Å
point 18
DAV:  14    -0.728101307794E+03   -0.38563E-08   -0.54329E-07  7680   0.705E-03
   1 F= -.72810131E+03 E0= -.72810131E+03  d E =-.261980E-67  mag=    -4.0000
  in kB      -7.89683    -7.84634    -7.91371     0.01861    -0.04915     0.05738
  largest force 6.2 meV/Å
point 19
DAV:  34    -0.728101364432E+03    0.12395E-06   -0.52091E-06 10488   0.174E-02
   1 F= -.72810136E+03 E0= -.72810136E+03  d E =-.204085E-53  mag=    -4.0000
  in kB      -7.88095    -7.83823    -7.90734     0.02229    -0.04127     0.05061
  largest force 3.0 meV/Å
point 20
DAV:  14    -0.728101349369E+03    0.16944E-06   -0.86089E-07  8784   0.106E-02
   1 F= -.72810135E+03 E0= -.72810135E+03  d E =-.490810E-25  mag=    -4.0000
  in kB      -7.88495    -7.83579    -7.90568     0.01893    -0.04706     0.05445
  largest force 2.9 meV/Å
```

The last point's cell, and its atoms' positions in Å and forces in eV/Å, follow. The atoms are in the order 36 O, 4 P, 4 Cr, 4 Ga and 12 Ru.

```
  volume of cell :      641.41
      direct lattice vectors                 reciprocal lattice vectors
     8.590877900  0.005899000 -0.009099100     0.116400206  0.044452415  0.026616236
    -3.192448200  8.361082100 -0.002579700    -0.000066934  0.119580608  0.014329438
    -1.632897200 -1.070976100  8.929776700     0.000118588  0.000079841  0.112016144

 POSITION                                       TOTAL-FORCE (eV/Angst)
 -----------------------------------------------------------------------------------
      4.00309      3.14596      8.30191        -0.000127      0.000392      0.000144
      5.27319      1.21977      6.17550         0.000444      0.000103      0.000077
      2.55063      5.70212      7.78580         0.000207      0.000763      0.000041
      1.56609     -0.35068      5.53866        -0.000077      0.000650      0.000168
     -1.09826      5.70057      6.06786        -0.000377     -0.000081     -0.000263
      0.26976      1.48283      7.77035         0.000843     -0.000113     -0.000859
     -1.79905      3.62010      4.45360        -0.000127     -0.000089      0.000034
      6.05196      3.96353      2.10665        -0.001152      0.000042      0.000100
      5.92424      1.32234      8.73224         0.000446      0.000296     -0.000104
      4.21944      2.29426      0.23000        -0.000157      0.000270      0.000478
      3.98302      3.67666      5.57822        -0.000392     -0.000245     -0.000018
      3.60782     -0.76500      6.89436        -0.000342     -0.000713      0.000321
      2.11935      1.78200      4.08273        -0.000595     -0.000305      0.000682
      0.83272      3.65828      6.17533         0.000058     -0.000332     -0.000240
     -1.89331      7.31995      7.88672        -0.000277      0.000025     -0.000038
     -2.53006      7.93977      2.92297         0.000166      0.000033      0.000582
     -0.50247      1.19600      5.33564         0.000832      0.000132      0.000126
     -1.15221      1.92177      2.68297        -0.000036      0.000559     -0.000423
      3.21877      7.80981      3.87877         0.000623     -0.000167      0.000201
      4.48295      5.97168      1.73259        -0.000228      0.000231     -0.000549
      5.07383      2.02958      3.38048        -0.000037     -0.000268     -0.000086
      0.79476      4.36423      1.02790         0.000231     -0.000001      0.000150
      1.37143      2.03257      1.51886         0.000444      0.000053      0.000303
     -0.51671      6.15575      3.31058         0.000040      0.000074      0.000050
     -2.75949      8.30452      0.08763        -0.000356     -0.000277      0.000154
      6.84545     -0.71792      6.61997         0.002590     -0.000196     -0.000129
      5.16957      5.93969      4.36897        -0.000118     -0.000018     -0.000121
      1.71398      5.89287      4.68220        -0.000028     -0.000344     -0.000160
      6.26566      0.03222      1.07516        -0.000403      0.000080     -0.000048
      2.86671      3.94108      2.38325         0.000051      0.000400     -0.000319
     -0.31254      5.44994      8.55233         0.000441      0.000098      0.000177
      3.23550      0.02177      1.73423        -0.000012     -0.000305      0.000170
      0.60472      3.62837      3.36084         0.000389      0.000079     -0.000009
     -1.83364      3.30939      7.26157         0.000245      0.000192     -0.000487
     -1.28753      5.93299      0.89528        -0.000230     -0.000164      0.000105
     -3.63949      5.58231      7.25270         0.000209     -0.000687      0.000533
     -1.03088      7.10206      6.68780        -0.000016      0.000138      0.000041
      6.36076      2.87185      3.16070         0.000073     -0.000255     -0.000115
      1.42960      3.43124      2.14625        -0.000151      0.000165     -0.000115
      3.86700      6.53135      7.67317        -0.000073      0.000210      0.000093
     -1.55940      1.32507      6.98363        -0.000141      0.000907     -0.001135
     -2.35074      6.01340      2.57623         0.000894      0.000521      0.000891
     -2.90830      4.61504      5.77734         0.000110     -0.000347      0.000077
      0.09192      4.85179      4.69396        -0.000406      0.000555     -0.000590
     -0.37538     -0.47690      4.50413         0.000363      0.000096     -0.000017
      7.83780      1.04510      1.08466         0.001857     -0.000230      0.001084
      2.63686      1.29967      0.27748        -0.000140     -0.000060     -0.000201
     -2.79531      3.26122      8.90330         0.000184     -0.000413      0.000020
      3.77162      1.74342      5.03973         0.000315     -0.000283      0.000525
      2.59067     -0.15248      3.71606        -0.001096     -0.001247     -0.001377
      4.14992      4.19039      0.77927        -0.000089     -0.000665      0.000302
      3.73218      1.27392      7.53286         0.000687     -0.000408      0.000044
      2.59267      3.68189      7.06040        -0.001783      0.000962      0.001977
      1.37182      1.67469      5.96918        -0.000686     -0.000999     -0.001035
      2.97402      6.44040      0.57719        -0.002028      0.001563      0.000582
      0.18132      3.52181      8.14967         0.000466      0.000140      0.001436
      4.88958     -0.57402      5.25706        -0.000840      0.000769     -0.001742
      2.92926      5.95564      3.09025        -0.001253     -0.001191     -0.000243
      4.99050      0.00229      2.65805         0.001284     -0.000425     -0.002552
      0.58318      6.39102      1.50844        -0.000718      0.000333      0.001307
 -----------------------------------------------------------------------------------
    total drift:                                0.003653      0.025913      0.011067
```

This is the unstrained structure of polymorph F2. Reduced by its symmetry, with the conventional cell in Å and degrees and one atom of each site, it is:

```
P1; a 8.591, b 8.950, c 9.141, α 92.6, β 100.4, γ 110.9
Cr 0.063 0.259 0.782
Cr 0.062 0.756 0.289
Cr 0.020 0.635 0.647
Cr 0.351 0.647 0.526
Ga 0.055 0.008 0.504
Ga 0.988 0.140 0.123
Ga 0.372 0.159 0.031
Ga 0.057 0.518 0.997
P 0.374 0.945 0.750
P 0.952 0.388 0.355
P 0.376 0.441 0.241
P 0.945 0.891 0.860
Ru 0.651 0.280 0.565
Ru 0.394 0.035 0.417
Ru 0.690 0.512 0.088
Ru 0.692 0.260 0.844
Ru 0.653 0.541 0.791
Ru 0.393 0.286 0.669
Ru 0.648 0.778 0.066
Ru 0.395 0.538 0.913
Ru 0.684 0.006 0.589
Ru 0.688 0.756 0.347
Ru 0.652 0.038 0.298
Ru 0.392 0.786 0.170
O 0.827 0.495 0.931
O 0.832 0.234 0.692
O 0.758 0.793 0.873
O 0.314 0.037 0.621
O 0.287 0.769 0.680
O 0.304 0.289 0.871
O 0.070 0.497 0.499
O 0.937 0.504 0.237
O 0.981 0.283 0.979
O 0.599 0.277 0.026
O 0.776 0.519 0.626
O 0.569 0.007 0.773
O 0.435 0.271 0.458
O 0.424 0.526 0.692
O 0.315 0.988 0.884
O 0.136 0.991 0.328
O 0.137 0.220 0.598
O 0.023 0.268 0.301
O 0.825 0.989 0.435
O 0.833 0.739 0.195
O 0.771 0.291 0.379
O 0.314 0.537 0.116
O 0.290 0.265 0.170
O 0.302 0.784 0.371
O 0.050 0.995 0.010
O 0.941 0.009 0.742
O 0.982 0.773 0.490
O 0.586 0.772 0.525
O 0.759 0.019 0.121
O 0.572 0.505 0.268
O 0.434 0.774 0.958
O 0.424 0.027 0.195
O 0.321 0.482 0.377
O 0.127 0.500 0.813
O 0.138 0.722 0.101
O 0.018 0.772 0.812
Cr has 5 or 6 O at 1.88–2.25 Å; Ga has 4 or 5 O at 1.85–2.20 Å; P has 4 O at 1.48–1.59 Å; Ru has 4 or 5 O at 1.91–2.33 Å; Ru–Ru contacts of 2.54–2.71 Å.
```

Tensors and directions refer to the frame that has x along a and y in the plane of a and b. In it the conventional cell's vectors, in Å, are:

```
a = 8.5909 0.0059 -0.0091
b = -3.1924 8.3611 -0.0026
c = -1.6329 -1.0710 8.9298
```

### The strained cells

Hooke's law in Voigt's notation is σ = C ε, where the indices 1 to 6 stand for xx, yy, zz, yz, xz and xy, and a shear is the engineering strain, twice the tensor's entry. The symmetry of this cell leaves 21 independent constants. Each strain gives six stresses, and 6 strains fix them all. Each is taken with both signs, and half the difference of the two stresses is used, which cancels the stress at rest and the term of second order. In each run the first point has the atoms carried along by the strain, and the later ones relax them at a fixed cell. The last geometry is calculated again, from its own orbitals, since the stress settles later than the energy. The forces' change between such repeats is their noise, and can take them a little over the limit.

Strain 1 is ε₁ = 1%.

```
point 1
DAV:  34    -0.728013191783E+03    0.13426E-05   -0.39840E-06 10480   0.149E-02
   1 F= -.72801319E+03 E0= -.72801319E+03  d E =-.565366E-31  mag=    -4.0000
  in kB     -51.61247   -19.54927   -23.89721    -0.80898    -0.88937     0.90875
  largest force 467.4 meV/Å
point 2
DAV:  14    -0.728047155279E+03   -0.23781E-05   -0.19572E-05 14608   0.286E-02
   1 F= -.72804716E+03 E0= -.72804716E+03  d E =-.193017E-20  mag=    -4.0000
  in kB     -31.89186   -16.94750   -16.40537    -0.42241    -2.60288     4.11011
  largest force 88.3 meV/Å
point 3
DAV:   9    -0.728048326724E+03    0.64494E-06   -0.10895E-05 12440   0.219E-02
   1 F= -.72804833E+03 E0= -.72804833E+03  d E =-.994715E-14  mag=    -4.0000
  in kB     -33.89359   -16.83641   -17.27673    -0.19510    -2.35962     3.37198
  largest force 63.0 meV/Å
point 4
DAV:   8    -0.728048497920E+03    0.10311E-05   -0.80236E-06 11520   0.192E-02
   1 F= -.72804850E+03 E0= -.72804850E+03  d E =-.901933E-64  mag=    -4.0000
  in kB     -34.25788   -16.64077   -17.54054    -0.23174    -2.32601     3.65317
  largest force 35.8 meV/Å
point 5
DAV:  14    -0.728048556102E+03   -0.13615E-06   -0.61651E-07  7680   0.817E-03
   1 F= -.72804856E+03 E0= -.72804856E+03  d E =-.120316E-13  mag=    -4.0000
  in kB     -34.01844   -16.93153   -17.38906    -0.25152    -2.38560     3.56341
  largest force 14.4 meV/Å
point 6
DAV:  14    -0.728048556692E+03   -0.93190E-07   -0.73114E-07  7224   0.795E-03
   1 F= -.72804856E+03 E0= -.72804856E+03  d E =-.599103E-62  mag=    -4.0000
  in kB     -34.03573   -16.83044   -17.48175    -0.19144    -2.37374     3.57458
  largest force 12.1 meV/Å
point 7
DAV:  14    -0.728048558910E+03   -0.15498E-07   -0.55606E-07  7200   0.820E-03
   1 F= -.72804856E+03 E0= -.72804856E+03  d E =-.238638E-59  mag=    -4.0000
  in kB     -34.06694   -16.76585   -17.49122    -0.20877    -2.34643     3.61509
  largest force 6.6 meV/Å
point 8
DAV:  14    -0.728048565771E+03   -0.91968E-07   -0.67810E-07  7200   0.769E-03
   1 F= -.72804857E+03 E0= -.72804857E+03  d E =-.182920E-57  mag=    -4.0000
  in kB     -34.04664   -16.85536   -17.39447    -0.24320    -2.35228     3.53827
  largest force 9.8 meV/Å
point 9
DAV:  14    -0.728048569430E+03    0.87311E-10   -0.54443E-07  7200   0.699E-03
   1 F= -.72804857E+03 E0= -.72804857E+03  d E =-.267977E-56  mag=    -4.0000
  in kB     -34.02538   -16.85298   -17.44483    -0.20492    -2.38939     3.59544
  largest force 8.7 meV/Å
point 10
DAV:  33    -0.728048621820E+03   -0.11766E-05   -0.71135E-06 10800   0.187E-02
   1 F= -.72804862E+03 E0= -.72804862E+03  d E =-.135157E-36  mag=    -4.0000
  in kB     -34.07613   -16.79269   -17.51286    -0.20206    -2.33944     3.60681
  largest force 3.8 meV/Å
point 11
DAV:  14    -0.728048613519E+03   -0.29520E-06   -0.62682E-07  8976   0.801E-03
   1 F= -.72804861E+03 E0= -.72804861E+03  d E =-.135184E-18  mag=    -4.0000
  in kB     -34.00760   -16.71856   -17.43927    -0.20818    -2.34204     3.61433
  largest force 5.2 meV/Å
```

The last point's cell, positions and forces are:

```
  volume of cell :      647.82
      direct lattice vectors                 reciprocal lattice vectors
     8.676786700  0.005899000 -0.009099100     0.115247729  0.044452415  0.026616236
    -3.224372700  8.361082100 -0.002579700    -0.000066271  0.119580608  0.014329438
    -1.649226200 -1.070976100  8.929776700     0.000117414  0.000079841  0.112016144

 POSITION                                       TOTAL-FORCE (eV/Angst)
 -----------------------------------------------------------------------------------
      4.03810      3.14480      8.30916        -0.000631      0.001041     -0.000373
      5.31788      1.21778      6.18314         0.000756     -0.000536      0.000578
      2.58432      5.69351      7.78888        -0.000435      0.000619      0.000207
      1.58795     -0.34945      5.53726         0.000560      0.000742     -0.001415
     -1.10988      5.69912      6.06609        -0.000348     -0.000896     -0.000305
      0.26674      1.48199      7.76366         0.000472     -0.000792     -0.000416
     -1.81847      3.62069      4.45245         0.000055      0.000437      0.001126
      6.08941      3.96469      2.11360         0.000584      0.000379     -0.000113
      5.99354      1.33159      8.72778        -0.000204     -0.000610      0.000232
      4.25167      2.29709      0.22183        -0.000753     -0.000827     -0.000958
      4.03113      3.67703      5.59120        -0.000410      0.001006      0.000961
      3.63229     -0.76537      6.88693         0.000214     -0.000515     -0.001690
      2.15647      1.78022      4.08900         0.000656     -0.000370      0.000912
      0.85624      3.66098      6.17883         0.001124      0.001108     -0.000577
     -1.90221      7.31653      7.88863         0.000865     -0.000042     -0.000652
     -2.53960      7.93841      2.93049         0.000695      0.000617     -0.000681
     -0.49648      1.18892      5.33706        -0.000501     -0.000729      0.000627
     -1.17216      1.93427      2.67055         0.000301     -0.000665      0.000436
      3.24716      7.80926      3.88551        -0.000307      0.001100     -0.000039
      4.52032      5.97623      1.74039         0.000044      0.000723      0.000425
      5.13900      2.02025      3.39204         0.000285      0.000904     -0.000060
      0.81224      4.36436      1.02533        -0.000208      0.000553     -0.001062
      1.40066      2.03283      1.51820        -0.000238      0.000016     -0.000051
     -0.52770      6.15007      3.30623        -0.000409     -0.000289      0.000202
     -2.80702      8.30113      0.09365         0.000823      0.000650     -0.000378
      6.90017     -0.71669      6.62538        -0.002581      0.001222     -0.000169
      5.23313      5.94453      4.37069        -0.000442      0.000231      0.000314
      1.71931      5.89333      4.67220         0.000233     -0.000948     -0.000257
      6.32083      0.03317      1.07797         0.000361      0.001860      0.001013
      2.88737      3.94691      2.37875        -0.000128     -0.000571     -0.001126
     -0.30272      5.44780      8.55786        -0.000340     -0.000108      0.000373
      3.28067      0.02168      1.73921         0.001798      0.000435      0.000054
      0.62290      3.62295      3.36063         0.000423      0.000552      0.000492
     -1.84722      3.31331      7.25891         0.000637      0.000339     -0.000451
     -1.28864      5.92399      0.89861         0.000239     -0.000835      0.000103
     -3.68383      5.59193      7.25140         0.000166      0.000106     -0.001786
     -1.04211      7.10279      6.68447        -0.000030      0.000169      0.000168
      6.41914      2.87257      3.16088        -0.000067      0.000767     -0.000225
      1.44838      3.43243      2.14259         0.000235      0.000165     -0.000481
      3.89811      6.53050      7.67444         0.000242      0.000536     -0.000051
     -1.57758      1.32629      6.97723        -0.000075      0.000095     -0.000081
     -2.37552      6.01359      2.57467         0.000186     -0.000153     -0.000682
     -2.93611      4.62090      5.77756         0.000389      0.000070     -0.000363
      0.09410      4.85031      4.69057        -0.000188      0.000297      0.000020
     -0.38199     -0.47565      4.49163        -0.000578      0.000920     -0.000326
      7.89185      1.04779      1.07081         0.000469      0.001015     -0.000028
      2.66606      1.30459      0.27525         0.000398      0.000459     -0.001339
     -2.82957      3.26695      8.88544        -0.000609      0.000227      0.000689
      3.81039      1.74679      5.04327        -0.002615      0.000017     -0.000553
      2.62211     -0.15679      3.71705         0.003708     -0.001570     -0.000964
      4.18846      4.19212      0.78279        -0.001877      0.000626     -0.004750
      3.76101      1.27363      7.53265         0.000848     -0.004036      0.002030
      2.62121      3.67660      7.06469        -0.003118      0.000784      0.003192
      1.38738      1.67263      5.96799         0.001458     -0.002943      0.000400
      3.00354      6.43925      0.57925        -0.000869     -0.000881      0.003223
      0.19003      3.52009      8.14967         0.001416      0.000621      0.002291
      4.93335     -0.57593      5.25796        -0.001785     -0.000197     -0.001648
      2.95169      5.95667      3.09043         0.001044     -0.001274     -0.000047
      5.03955     -0.00463      2.66383        -0.003259     -0.001613      0.003732
      0.59034      6.38762      1.50701         0.001318     -0.000011      0.000298
 -----------------------------------------------------------------------------------
    total drift:                               -0.007356      0.019794      0.014182
```

Strain 1 reversed is ε₁ = −1%.

```
point 1
DAV:  36    -0.728004340769E+03   -0.10062E-05   -0.24985E-06 10112   0.150E-02
   1 F= -.72800434E+03 E0= -.72800434E+03  d E =-.947067E-46  mag=    -4.0000
  in kB      39.38055     4.55419     9.41913     1.15467     0.77772    -0.56729
  largest force 512.4 meV/Å
point 2
DAV:  21    -0.728035601711E+03   -0.23638E-05   -0.72106E-06 10256   0.149E-02
   1 F= -.72803560E+03 E0= -.72803560E+03  d E =-.528692E-20  mag=    -4.0000
  in kB      17.61685     1.10099     0.11679     0.79716     2.48151    -3.82329
  largest force 210.8 meV/Å
point 3
DAV:  20    -0.728010205631E+03   -0.16121E-05   -0.80462E-06  9904   0.174E-02
   1 F= -.72801021E+03 E0= -.72801021E+03  d E =-.509184E-17  mag=    -4.0000
  in kB      15.62795     3.19290     2.53238     0.36460     2.35926    -3.94502
  largest force 587.3 meV/Å
point 4
DAV:  21    -0.728041463216E+03   -0.24685E-05   -0.17827E-05 12296   0.166E-02
   1 F= -.72804146E+03 E0= -.72804146E+03  d E =-.160975E-12  mag=    -4.0000
  in kB      20.76370     2.20274     2.60739     0.53389     2.22942    -3.50726
  largest force 64.3 meV/Å
point 5
DAV:  14    -0.728041675768E+03   -0.80501E-07   -0.26041E-06  7200   0.156E-02
   1 F= -.72804168E+03 E0= -.72804168E+03  d E =-.274792E-11  mag=    -4.0000
  in kB      20.44416     2.03844     2.56609     0.56372     2.07825    -3.37406
  largest force 44.2 meV/Å
point 6
DAV:  14    -0.728041875713E+03   -0.60478E-07   -0.11952E-06  7200   0.109E-02
   1 F= -.72804188E+03 E0= -.72804188E+03  d E =-.800668E-69  mag=    -4.0000
  in kB      20.24155     2.17961     2.37853     0.58843     2.19217    -3.44201
  largest force 14.2 meV/Å
point 7
DAV:  14    -0.728041874207E+03    0.20314E-07   -0.76676E-07  7200   0.986E-03
   1 F= -.72804187E+03 E0= -.72804187E+03  d E =-.798275E-72  mag=    -4.0000
  in kB      20.27243     2.12347     2.40445     0.59814     2.14892    -3.35754
  largest force 17.1 meV/Å
point 8
DAV:  34    -0.728041937121E+03    0.27114E-05   -0.50759E-06 10416   0.184E-02
   1 F= -.72804194E+03 E0= -.72804194E+03  d E =-.841686E-54  mag=    -4.0001
  in kB      20.26669     2.19231     2.38816     0.59383     2.19751    -3.44885
  largest force 8.0 meV/Å
point 9
DAV:  14    -0.728041905688E+03    0.39625E-06   -0.82765E-07  8888   0.938E-03
   1 F= -.72804191E+03 E0= -.72804191E+03  d E =-.132370E-23  mag=    -4.0000
  in kB      20.26384     2.05904     2.39288     0.59325     2.13246    -3.37041
  largest force 9.3 meV/Å
point 10
DAV:  14    -0.728041898791E+03    0.11889E-07   -0.72219E-07  7800   0.816E-03
   1 F= -.72804190E+03 E0= -.72804190E+03  d E =-.611498E-21  mag=    -4.0000
  in kB      20.27312     2.09475     2.39305     0.58455     2.17597    -3.42588
  largest force 10.8 meV/Å
point 11
DAV:  14    -0.728041898128E+03    0.83819E-08   -0.47012E-07  7680   0.659E-03
   1 F= -.72804190E+03 E0= -.72804190E+03  d E =-.637456E-19  mag=    -4.0000
  in kB      20.25397     2.14125     2.37951     0.59860     2.16365    -3.39359
  largest force 7.3 meV/Å
point 12
DAV:  14    -0.728041894835E+03   -0.26310E-07   -0.43749E-07  7496   0.657E-03
   1 F= -.72804189E+03 E0= -.72804189E+03  d E =-.314739E-17  mag=    -4.0000
  in kB      20.26154     2.07399     2.41089     0.57655     2.14504    -3.40380
  largest force 10.5 meV/Å
point 13
DAV:  14    -0.728041899962E+03   -0.32989E-07   -0.45129E-07  7200   0.704E-03
   1 F= -.72804190E+03 E0= -.72804190E+03  d E =-.166984E-15  mag=    -4.0000
  in kB      20.27375     2.10813     2.39941     0.59369     2.15352    -3.39742
  largest force 6.6 meV/Å
point 14
DAV:  14    -0.728041897300E+03   -0.31665E-07   -0.36846E-07  7200   0.620E-03
   1 F= -.72804190E+03 E0= -.72804190E+03  d E =-.872400E-14  mag=    -4.0000
  in kB      20.25779     2.11567     2.39814     0.58169     2.16065    -3.40833
  largest force 7.5 meV/Å
point 15
DAV:  14    -0.728041889812E+03   -0.44587E-07   -0.33932E-07  7200   0.549E-03
   1 F= -.72804189E+03 E0= -.72804189E+03  d E =-.427226E-12  mag=    -4.0000
  in kB      20.28653     2.14601     2.44517     0.57119     2.14631    -3.39769
  largest force 6.7 meV/Å
point 16
DAV:  14    -0.728041897743E+03   -0.12064E-07   -0.33208E-07  7200   0.535E-03
   1 F= -.72804190E+03 E0= -.72804190E+03  d E =-.107720E-66  mag=    -4.0000
  in kB      20.27682     2.11676     2.41943     0.58725     2.15564    -3.40452
  largest force 6.6 meV/Å
point 17
DAV:  14    -0.728041895263E+03   -0.26077E-07   -0.47112E-07  7200   0.727E-03
   1 F= -.72804190E+03 E0= -.72804190E+03  d E =-.858330E-71  mag=    -4.0000
  in kB      20.28481     2.13183     2.41016     0.58194     2.14034    -3.37453
  largest force 9.2 meV/Å
point 18
DAV:  32    -0.728041964746E+03    0.97440E-07   -0.85221E-06 10992   0.191E-02
   1 F= -.72804196E+03 E0= -.72804196E+03  d E =-.197024E-60  mag=    -4.0000
  in kB      20.28398     2.11168     2.41025     0.59287     2.16454    -3.41219
  largest force 3.7 meV/Å
point 19
DAV:  14    -0.728041945497E+03    0.25542E-05   -0.10933E-06  9024   0.115E-02
   1 F= -.72804195E+03 E0= -.72804195E+03  d E =-.365049E-29  mag=    -4.0000
  in kB      20.25928     2.09453     2.39673     0.59027     2.15866    -3.40821
  largest force 3.6 meV/Å
```

The last point's cell, positions and forces are:

```
  volume of cell :      634.99
      direct lattice vectors                 reciprocal lattice vectors
     8.504969100  0.005899000 -0.009099100     0.117575966  0.044452415  0.026616236
    -3.160523700  8.361082100 -0.002579700    -0.000067610  0.119580608  0.014329438
    -1.616568200 -1.070976100  8.929776700     0.000119786  0.000079841  0.112016144

 POSITION                                       TOTAL-FORCE (eV/Angst)
 -----------------------------------------------------------------------------------
      3.96795      3.14701      8.29431        -0.000249      0.000215     -0.000208
      5.22872      1.22045      6.16757         0.000716      0.000677     -0.000297
      2.51575      5.71194      7.77963         0.000269     -0.000194     -0.000095
      1.54541     -0.35144      5.54124        -0.000400      0.000465     -0.000206
     -1.08570      5.70228      6.06994        -0.001001     -0.000014     -0.000265
      0.27395      1.48465      7.77709         0.000085     -0.000247     -0.000517
     -1.78111      3.61856      4.45433        -0.000133      0.000013      0.000260
      6.01127      3.96271      2.10068         0.000952     -0.000311     -0.000412
      5.85636      1.31477      8.73538         0.000311      0.000255      0.000266
      4.18877      2.29185      0.23895        -0.000219      0.000187      0.000202
      3.93525      3.67626      5.56493        -0.000124      0.000207     -0.000397
      3.58432     -0.76476      6.90280        -0.000594      0.000106     -0.000631
      2.08235      1.78343      4.07692        -0.000876      0.000139     -0.000019
      0.80912      3.65560      6.17187        -0.000290     -0.000709     -0.000373
     -1.88379      7.32388      7.88523        -0.001124      0.000399     -0.000461
     -2.51959      7.93969      2.91784         0.000069      0.000541      0.000497
     -0.50825      1.20327      5.33338         0.000184      0.000009      0.000084
     -1.13418      1.90992      2.69297         0.000334      0.000062      0.000261
      3.19038      7.81055      3.87138         0.000173     -0.000174      0.000511
      4.44531      5.96864      1.72435        -0.000696     -0.000429     -0.000191
      5.00754      2.03801      3.36796         0.000150      0.000396     -0.000321
      0.77975      4.36427      1.03101         0.000243     -0.000430      0.000388
      1.34704      2.03303      1.52003        -0.000039      0.000065      0.000156
     -0.50509      6.16121      3.31587        -0.000108      0.000294      0.000092
     -2.71699      8.30730      0.08342        -0.000386      0.000407     -0.000046
      6.79599     -0.71930      6.61400         0.000815      0.000370     -0.000198
      5.10667      5.93439      4.36841        -0.000324      0.000086      0.000396
      1.70919      5.89205      4.69240         0.000282     -0.000120      0.000161
      6.20435      0.03207      1.06820         0.000708      0.000171      0.000353
      2.84786      3.93670      2.38955         0.000127     -0.000075      0.000122
     -0.32352      5.45135      8.54708         0.000591     -0.000288      0.000240
      3.18917      0.02065      1.72970        -0.000172      0.000582      0.000368
      0.58720      3.63368      3.36058         0.000471     -0.000266      0.000557
     -1.82116      3.30548      7.26250         0.000004     -0.000132      0.000103
     -1.28685      5.94058      0.89322        -0.000008     -0.000079     -0.000347
     -3.59483      5.57121      7.25732        -0.000418     -0.000057      0.000331
     -1.01856      7.10130      6.69186         0.000293      0.000112      0.000033
      6.30057      2.87092      3.16008        -0.000078      0.000007     -0.000121
      1.41319      3.43011      2.15044        -0.000280      0.000033     -0.000239
      3.83596      6.53192      7.67236         0.000160     -0.000004      0.000099
     -1.54041      1.32406      6.98932        -0.000025      0.000328     -0.000937
     -2.32602      6.01288      2.57958         0.001250     -0.000806      0.000974
     -2.88007      4.60878      5.77831         0.000331     -0.000110      0.000067
      0.09060      4.85329      4.69706        -0.000409     -0.000959     -0.000264
     -0.36907     -0.47925      4.51805         0.000253      0.000249     -0.000335
      7.77531      1.04261      1.09476        -0.000477     -0.000401     -0.000751
      2.60952      1.29587      0.27957         0.000201      0.000110      0.000197
     -2.76136      3.25679      8.91939         0.000453     -0.000384     -0.000805
      3.73364      1.74041      5.03588        -0.000963     -0.001506      0.002120
      2.55899     -0.14856      3.71561        -0.001595      0.000434      0.000314
      4.11223      4.18918      0.77643         0.000173      0.000379      0.000590
      3.70359      1.27420      7.53308         0.000727      0.000100      0.001015
      2.56444      3.68722      7.05556         0.001121      0.000118      0.000623
      1.35597      1.67732      5.97015         0.000723      0.000375     -0.001106
      2.94456      6.44143      0.57400        -0.001012      0.001532      0.000548
      0.17336      3.52386      8.15003        -0.000737     -0.001432     -0.000324
      4.84579     -0.57282      5.25594         0.000528     -0.000096     -0.000436
      2.90718      5.95491      3.09015        -0.000787      0.001394     -0.000197
      4.94048      0.00828      2.65205         0.000944     -0.001447     -0.003164
      0.57529      6.39428      1.50990        -0.000116     -0.000148      0.001734
 -----------------------------------------------------------------------------------
    total drift:                               -0.001815      0.024050     -0.004804
```

Strain 2 is ε₂ = 1%.

```
point 1
DAV:  35    -0.728007754752E+03   -0.17724E-06   -0.40859E-06 10256   0.125E-02
   1 F= -.72800775E+03 E0= -.72800775E+03  d E =-.100163E-24  mag=    -4.0000
  in kB     -19.53408   -54.02324   -20.16292     0.67371    -7.19159    -0.80990
  largest force 462.7 meV/Å
point 2
DAV:  18    -0.728004949225E+03   -0.25617E-05   -0.22113E-05 13104   0.227E-02
   1 F= -.72800495E+03 E0= -.72800495E+03  d E =-.114383E-16  mag=    -4.0000
  in kB     -15.14932   -30.77349   -16.98804     0.10962    -5.71312     2.63649
  largest force 598.1 meV/Å
point 3
DAV:  25    -0.728029896894E+03   -0.18420E-05   -0.17510E-05 12552   0.175E-02
   1 F= -.72802990E+03 E0= -.72802990E+03  d E =-.532030E-14  mag=    -4.0000
  in kB     -17.94323   -29.99243   -20.53182    -0.59131    -4.28781     1.37087
  largest force 307.6 meV/Å
point 4
DAV:  19    -0.728045250190E+03   -0.18839E-05   -0.17149E-05 11520   0.176E-02
   1 F= -.72804525E+03 E0= -.72804525E+03  d E =-.117217E-12  mag=    -4.0000
  in kB     -16.52359   -34.13672   -18.24976    -0.14523    -5.83270     1.24529
  largest force 75.0 meV/Å
point 5
DAV:  33    -0.728045309177E+03   -0.17490E-05   -0.70237E-06 11064   0.164E-02
   1 F= -.72804531E+03 E0= -.72804531E+03  d E =-.249964E-30  mag=    -4.0000
  in kB     -16.54106   -34.15799   -18.28269    -0.12936    -5.82298     1.22913
  largest force 75.3 meV/Å
point 6
DAV:  14    -0.728045965674E+03   -0.14786E-06   -0.30712E-06  9456   0.157E-02
   1 F= -.72804597E+03 E0= -.72804597E+03  d E =-.323423E-15  mag=    -4.0000
  in kB     -16.77387   -34.53542   -18.74004     0.08703    -5.91463     1.24671
  largest force 84.2 meV/Å
point 7
DAV:  14    -0.728046498451E+03    0.47847E-07   -0.12114E-06  8008   0.114E-02
   1 F= -.72804650E+03 E0= -.72804650E+03  d E =-.550101E-69  mag=    -4.0000
  in kB     -16.90360   -34.91867   -18.72516     0.01103    -6.06913     1.30076
  largest force 18.5 meV/Å
point 8
DAV:  14    -0.728046473142E+03   -0.77183E-07   -0.13001E-06  7680   0.114E-02
   1 F= -.72804647E+03 E0= -.72804647E+03  d E =-.393553E-14  mag=    -4.0000
  in kB     -16.72435   -34.76283   -18.56124     0.00584    -5.99148     1.24183
  largest force 18.0 meV/Å
point 9
DAV:  14    -0.728046529100E+03   -0.12573E-07   -0.97782E-07  7368   0.102E-02
   1 F= -.72804653E+03 E0= -.72804653E+03  d E =-.183234E-64  mag=    -4.0000
  in kB     -16.71121   -34.63709   -18.57930     0.03674    -6.01916     1.34390
  largest force 11.3 meV/Å
point 10
DAV:  14    -0.728046540791E+03   -0.11297E-06   -0.66068E-07  7200   0.792E-03
   1 F= -.72804654E+03 E0= -.72804654E+03  d E =-.701381E-61  mag=    -4.0000
  in kB     -16.84865   -34.82814   -18.64170    -0.00407    -6.01437     1.23956
  largest force 14.7 meV/Å
point 11
DAV:  14    -0.728046539617E+03   -0.66881E-07   -0.57040E-07  7200   0.694E-03
   1 F= -.72804654E+03 E0= -.72804654E+03  d E =-.765663E-60  mag=    -4.0000
  in kB     -16.74127   -34.74176   -18.57776     0.02007    -6.01621     1.29816
  largest force 14.4 meV/Å
point 12
DAV:  14    -0.728046549088E+03   -0.25539E-07   -0.37834E-07  7200   0.586E-03
   1 F= -.72804655E+03 E0= -.72804655E+03  d E =-.763597E-59  mag=    -4.0000
  in kB     -16.79657   -34.77037   -18.61579     0.00764    -6.01133     1.28226
  largest force 9.7 meV/Å
point 13
DAV:  14    -0.728046549294E+03   -0.19980E-07   -0.51164E-07  7200   0.724E-03
   1 F= -.72804655E+03 E0= -.72804655E+03  d E =-.632233E-58  mag=    -4.0000
  in kB     -16.80240   -34.77309   -18.62780     0.01429    -6.02072     1.28702
  largest force 5.6 meV/Å
point 14
DAV:  14    -0.728046549395E+03   -0.29395E-08   -0.87117E-08  7200   0.355E-03
   1 F= -.72804655E+03 E0= -.72804655E+03  d E =-.391073E-57  mag=    -4.0000
  in kB     -16.79878   -34.76840   -18.62206     0.01152    -6.02098     1.28765
  largest force 3.4 meV/Å
```

The last point's cell, positions and forces are:

```
  volume of cell :      647.82
      direct lattice vectors                 reciprocal lattice vectors
     8.590877900  0.005958000 -0.009099100     0.116400206  0.044012292  0.026616236
    -3.192448200  8.444692900 -0.002579700    -0.000066934  0.118396642  0.014329438
    -1.632897200 -1.081685900  8.929776700     0.000118588  0.000079050  0.112016144

 POSITION                                       TOTAL-FORCE (eV/Angst)
 -----------------------------------------------------------------------------------
      4.00559      3.17114      8.29814        -0.000295      0.000203      0.000171
      5.27102      1.21997      6.17180         0.000039     -0.000149     -0.000036
      2.55415      5.74744      7.78106         0.000401      0.000250     -0.000301
      1.56448     -0.34656      5.54520        -0.000172     -0.000063      0.000176
     -1.09501      5.77849      6.06803         0.000098      0.000498      0.000132
      0.27020      1.50740      7.77085        -0.000182      0.000268     -0.000031
     -1.80454      3.65174      4.45223         0.000436      0.000279     -0.000143
      6.03540      4.00267      2.11478        -0.000509     -0.000210      0.000087
      5.91844      1.34115      8.72691         0.000090     -0.000005     -0.000023
      4.22184      2.33477      0.23338        -0.000243     -0.000006      0.000370
      3.99429      3.70096      5.58083         0.000036     -0.000618      0.000355
      3.60656     -0.75797      6.89627         0.000091     -0.000118      0.000022
      2.11979      1.78073      4.07937         0.000256      0.000297      0.000072
      0.83436      3.68696      6.17110         0.000265      0.000108     -0.000213
     -1.88514      7.40315      7.89622        -0.000261     -0.000194      0.000169
     -2.52386      7.99689      2.93244         0.000137     -0.000178      0.000207
     -0.50309      1.19193      5.33452         0.000078      0.000081     -0.000194
     -1.15194      1.96035      2.66185        -0.000235      0.000003     -0.000378
      3.22182      7.87905      3.87678         0.000224      0.000140      0.000135
      4.48254      6.02466      1.73073         0.000046     -0.000160      0.000072
      5.08188      2.03657      3.37729         0.000476      0.000076      0.000632
      0.79517      4.41257      1.03342         0.000640      0.000369     -0.000136
      1.39316      2.07622      1.52088         0.000011      0.000088     -0.000087
     -0.51450      6.21980      3.31569         0.000103      0.000166      0.000174
     -2.77926      8.38729      0.09109         0.000018     -0.000300      0.000148
      6.83355     -0.72565      6.62735         0.001322     -0.000205      0.000091
      5.16624      5.99892      4.37332         0.000284     -0.000031      0.000460
      1.71522      5.96378      4.68805        -0.000048      0.000120     -0.000131
      6.25719      0.01634      1.06846         0.000316     -0.000247      0.000205
      2.86943      4.00165      2.38697         0.000369     -0.000742      0.000487
     -0.31519      5.48711      8.55001         0.000380      0.000028      0.000060
      3.23532      0.01045      1.73170        -0.000057     -0.000052      0.000095
      0.61733      3.66934      3.36986        -0.000314      0.000448      0.000043
     -1.83137      3.33250      7.26163        -0.000157      0.000033     -0.000261
     -1.28820      5.97481      0.89800         0.000215     -0.000183      0.000423
     -3.63862      5.65676      7.24701         0.000240     -0.000504      0.000400
     -1.03027      7.18289      6.68909        -0.000051      0.000035     -0.000169
      6.35630      2.90103      3.15758        -0.000031      0.000111      0.000056
      1.43647      3.47543      2.14779         0.000228     -0.000170     -0.000090
      3.86013      6.59789      7.67353         0.000233      0.000032     -0.000048
     -1.56005      1.33730      6.98134        -0.000103      0.000153     -0.000185
     -2.35103      6.06817      2.58189         0.000300     -0.000005      0.000506
     -2.91130      4.66717      5.77524        -0.000050      0.000037     -0.000379
      0.09890      4.90919      4.69490         0.000409      0.000395     -0.000209
     -0.37285     -0.49008      4.51011        -0.000564      0.000281      0.001129
      7.80279      1.06005      1.06330         0.001229      0.000281      0.000083
      2.64928      1.32448      0.28123        -0.001643     -0.000160     -0.000683
     -2.79203      3.28998      8.90408        -0.000821      0.000187     -0.000674
      3.77278      1.76367      5.03537        -0.001524      0.000705     -0.000838
      2.59105     -0.15922      3.71756        -0.000035     -0.000469      0.000661
      4.15112      4.23827      0.77969         0.000694     -0.001620      0.000536
      3.73158      1.29467      7.53060        -0.002512      0.000651     -0.002164
      2.59438      3.71366      7.05708        -0.000159      0.000612     -0.001775
      1.37080      1.69118      5.96864        -0.000638      0.001043     -0.000774
      2.97367      6.49718      0.57344         0.001181     -0.000096      0.002415
      0.18233      3.55491      8.14975         0.000054      0.000826      0.000435
      4.89114     -0.58023      5.25740        -0.001852     -0.001052     -0.001730
      2.92929      6.02117      3.09039         0.000043     -0.000857      0.000483
      4.98948     -0.00736      2.65817        -0.000054     -0.000484     -0.000066
      0.58236      6.45148      1.51021         0.001570      0.000074      0.000227
 -----------------------------------------------------------------------------------
    total drift:                               -0.004590      0.034991     -0.002972
```

Strain 2 reversed is ε₂ = −1%.

```
point 1
DAV:  30    -0.727998745332E+03    0.18877E-05   -0.22842E-05 12904   0.207E-02
   1 F= -.72799875E+03 E0= -.72799875E+03  d E =-.696226E-51  mag=    -3.9999
  in kB       4.55152    42.51936     5.33694    -0.91476     7.99642     0.95271
  largest force 507.6 meV/Å
point 2
DAV:  15    -0.728038996913E+03    0.59410E-06   -0.13155E-05 11992   0.186E-02
   1 F= -.72803900E+03 E0= -.72803900E+03  d E =-.599212E-34  mag=    -4.0000
  in kB       1.72326    18.70647     4.45718     0.16739     5.38373    -1.90813
  largest force 97.4 meV/Å
point 3
DAV:  11    -0.728040414521E+03    0.12453E-05   -0.40807E-06 10240   0.206E-02
   1 F= -.72804041E+03 E0= -.72804041E+03  d E =-.208663E-23  mag=    -4.0000
  in kB       2.14658    20.58311     3.67370     0.20011     6.02230    -1.07733
  largest force 106.1 meV/Å
point 4
DAV:   8    -0.728041131540E+03   -0.18234E-07   -0.14699E-05 13448   0.220E-02
   1 F= -.72804113E+03 E0= -.72804113E+03  d E =-.535323E-18  mag=    -4.0000
  in kB       1.94266    21.04630     3.85035     0.06469     5.97537    -1.24186
  largest force 34.8 meV/Å
point 5
DAV:  14    -0.728041182782E+03   -0.69616E-07   -0.69531E-07  7680   0.878E-03
   1 F= -.72804118E+03 E0= -.72804118E+03  d E =-.235395E-13  mag=    -4.0000
  in kB       2.00271    20.81465     3.99845     0.09801     5.93241    -1.34444
  largest force 16.8 meV/Å
point 6
DAV:  14    -0.728041167134E+03   -0.15571E-08   -0.98243E-07  7584   0.101E-02
   1 F= -.72804117E+03 E0= -.72804117E+03  d E =-.568457E-12  mag=    -4.0000
  in kB       2.07310    20.82587     3.99656     0.11802     5.89823    -1.22809
  largest force 14.6 meV/Å
point 7
DAV:  14    -0.728041197412E+03   -0.68758E-07   -0.82391E-07  7200   0.913E-03
   1 F= -.72804120E+03 E0= -.72804120E+03  d E =-.242750E-60  mag=    -4.0000
  in kB       2.01881    20.94582     3.90946     0.06769     5.96286    -1.24053
  largest force 10.1 meV/Å
point 8
DAV:  14    -0.728041206251E+03   -0.21071E-07   -0.50804E-07  7200   0.677E-03
   1 F= -.72804121E+03 E0= -.72804121E+03  d E =-.804178E-64  mag=    -4.0000
  in kB       2.01551    20.87702     3.94632     0.11784     5.91790    -1.25790
  largest force 9.8 meV/Å
point 9
DAV:  14    -0.728041207702E+03   -0.77067E-07   -0.38387E-07  7200   0.619E-03
   1 F= -.72804121E+03 E0= -.72804121E+03  d E =-.345398E-19  mag=    -4.0000
  in kB       2.06039    20.87818     3.98232     0.09034     5.93756    -1.27997
  largest force 6.7 meV/Å
point 10
DAV:  14    -0.728041210603E+03   -0.25029E-08   -0.38306E-07  7200   0.586E-03
   1 F= -.72804121E+03 E0= -.72804121E+03  d E =-.124695E-17  mag=    -4.0000
  in kB       2.03867    20.91630     3.94437     0.10097     5.92304    -1.23232
  largest force 6.9 meV/Å
point 11
DAV:  14    -0.728041211286E+03   -0.52998E-07   -0.41749E-07  7200   0.689E-03
   1 F= -.72804121E+03 E0= -.72804121E+03  d E =-.303441E-16  mag=    -4.0000
  in kB       2.02840    20.88647     3.95095     0.09825     5.94218    -1.27651
  largest force 7.2 meV/Å
point 12
DAV:  32    -0.728041268360E+03    0.21819E-05   -0.85215E-06 10936   0.195E-02
   1 F= -.72804127E+03 E0= -.72804127E+03  d E =-.590294E-12  mag=    -4.0000
  in kB       2.06055    20.87483     3.97353     0.09072     5.94313    -1.28426
  largest force 4.1 meV/Å
point 13
DAV:  14    -0.728041253041E+03   -0.22218E-06   -0.92248E-07  9120   0.111E-02
   1 F= -.72804125E+03 E0= -.72804125E+03  d E =-.187032E-34  mag=    -4.0000
  in kB       2.06188    20.87598     3.97808     0.08961     5.93999    -1.28168
  largest force 4.0 meV/Å
```

The last point's cell, positions and forces are:

```
  volume of cell :      634.99
      direct lattice vectors                 reciprocal lattice vectors
     8.590877900  0.005840000 -0.009099100     0.116400206  0.044901429  0.026616236
    -3.192448200  8.277471300 -0.002579700    -0.000066934  0.120788493  0.014329437
    -1.632897200 -1.060266300  8.929776700     0.000118588  0.000080647  0.112016144

 POSITION                                       TOTAL-FORCE (eV/Angst)
 -----------------------------------------------------------------------------------
      4.00018      3.12040      8.30633         0.000747     -0.000061     -0.000416
      5.27451      1.21813      6.17865         0.000426      0.000405     -0.000454
      2.54620      5.65956      7.79103         0.000371     -0.000515     -0.000092
      1.56771     -0.35447      5.53179        -0.000045      0.000566      0.000484
     -1.10095      5.62307      6.06699         0.000047      0.000127     -0.000049
      0.26888      1.45819      7.76957        -0.000169     -0.000262      0.000157
     -1.79470      3.58900      4.45426         0.000236      0.000011      0.000230
      6.06668      3.92409      2.09759         0.001565      0.000038     -0.000872
      5.92967      1.30356      8.73607        -0.000013     -0.000233      0.000206
      4.21591      2.25305      0.22554        -0.000532      0.000132      0.000432
      3.97102      3.65543      5.57724        -0.000973     -0.001099      0.000112
      3.60947     -0.77232      6.89158        -0.000088      0.000192     -0.000319
      2.11926      1.78244      4.08725        -0.000437     -0.000047      0.000791
      0.83085      3.63046      6.18087        -0.000025     -0.000642     -0.000470
     -1.90202      7.23558      7.87544         0.000571     -0.000211      0.000183
     -2.53566      7.88102      2.91458         0.000053     -0.000191     -0.000223
     -0.50143      1.20050      5.33619        -0.000052     -0.000390      0.000232
     -1.15354      1.88491      2.70279         0.000102     -0.000973      0.000571
      3.21680      7.73997      3.88101         0.000247     -0.000773     -0.000771
      4.48387      5.91935      1.73355        -0.000154     -0.000668      0.000096
      5.06498      2.02387      3.38395        -0.000038      0.000394      0.000067
      0.79482      4.31523      1.02281        -0.000340      0.000239      0.000333
      1.35350      1.98990      1.51766         0.000110     -0.000165     -0.000237
     -0.51844      6.08996      3.30544        -0.000308      0.000708      0.000437
     -2.74098      8.22373      0.08354        -0.000497     -0.000091     -0.000037
      6.86019     -0.71140      6.61005        -0.001041     -0.000261      0.000309
      5.17242      5.87942      4.36410         0.000440     -0.000081     -0.000290
      1.71474      5.81988      4.67645        -0.000582      0.000101      0.000532
      6.27169      0.04941      1.08097        -0.000165     -0.001676      0.000058
      2.86519      3.88165      2.37982        -0.000068     -0.000183      0.000027
     -0.31048      5.41240      8.55572         0.000320      0.000161      0.000440
      3.23597      0.03220      1.73787        -0.000363     -0.000158     -0.000046
      0.59341      3.58679      3.35205        -0.000433      0.000252     -0.000341
     -1.83546      3.28608      7.26208         0.000174     -0.000342      0.000721
     -1.28633      5.89042      0.89304         0.000016      0.000397     -0.000176
     -3.64088      5.50705      7.26014         0.000467      0.000494     -0.000262
     -1.03093      7.02150      6.68539         0.000053     -0.000191      0.000167
      6.36401      2.84342      3.16326        -0.000146      0.000073      0.000401
      1.42437      3.38744      2.14500        -0.000224      0.000328     -0.000212
      3.87382      6.46537      7.67271         0.000053     -0.000310      0.000439
     -1.55869      1.31342      6.98475         0.000203     -0.000390     -0.000094
     -2.35011      5.95827      2.57064         0.000234     -0.000304      0.000204
     -2.90612      4.56386      5.77934         0.000030      0.000096      0.000321
      0.08580      4.79429      4.69256        -0.000296     -0.000222     -0.000018
     -0.37705     -0.46458      4.49913        -0.000329     -0.000159      0.000409
      7.86885      1.03171      1.10476        -0.001193     -0.000021      0.000090
      2.62447      1.27010      0.27371         0.000353     -0.000198      0.000190
     -2.79894      3.23211      8.90214        -0.000427     -0.000206      0.000170
      3.76994      1.72833      5.04452         0.001628     -0.000729     -0.001642
      2.59032     -0.14660      3.71484         0.000518      0.000267      0.000728
      4.14863      4.14211      0.77890        -0.001483      0.000725     -0.000550
      3.73240      1.25344      7.53497         0.000954      0.000197      0.000413
      2.59006      3.65114      7.06558         0.000409      0.002863      0.000321
      1.37233      1.65881      5.97043        -0.001609      0.000737     -0.000974
      2.97382      6.38417      0.58132         0.003320     -0.000522     -0.002194
      0.18016      3.48853      8.15033        -0.000402     -0.000536     -0.000411
      4.88973     -0.57061      5.25645        -0.001248      0.000428      0.000231
      2.93064      5.88987      3.09005         0.000638      0.000719     -0.000750
      4.99183      0.01141      2.65904        -0.000682      0.001566      0.001410
      0.58420      6.32967      1.50780         0.000074      0.000589     -0.000013
 -----------------------------------------------------------------------------------
    total drift:                                0.008060     -0.031956      0.006657
```

Strain 3 is ε₃ = 1%.

```
point 1
DAV:  31    -0.728015662765E+03    0.22345E-05   -0.16594E-05 12544   0.184E-02
   1 F= -.72801566E+03 E0= -.72801566E+03  d E =-.329622E-11  mag=    -3.9999
  in kB     -23.92157   -20.23330   -50.49882     1.40620    -2.21855     4.95273
  largest force 453.8 meV/Å
point 2
DAV:  19    -0.728004899559E+03   -0.24423E-05   -0.14863E-05 12616   0.196E-02
   1 F= -.72800490E+03 E0= -.72800490E+03  d E =-.156701E-28  mag=    -4.0000
  in kB     -14.46706   -17.93631   -28.03962     0.88573    -6.24655     2.81399
  largest force 708.0 meV/Å
point 3
DAV:  24    -0.728023658827E+03   -0.29774E-05   -0.19272E-05 13840   0.190E-02
   1 F= -.72802366E+03 E0= -.72802366E+03  d E =-.284654E-13  mag=    -4.0000
  in kB     -14.83684   -19.74281   -24.44956     0.40615    -6.90665     1.88512
  largest force 351.6 meV/Å
point 4
DAV:  19    -0.728049954419E+03   -0.26744E-05   -0.20748E-05 11984   0.187E-02
   1 F= -.72804995E+03 E0= -.72804995E+03  d E =-.114313E-64  mag=    -4.0000
  in kB     -17.20955   -18.60084   -32.27898     0.85706    -5.22413     3.00982
  largest force 68.4 meV/Å
point 5
DAV:  14    -0.728050359033E+03   -0.34750E-07   -0.21823E-06  7288   0.137E-02
   1 F= -.72805036E+03 E0= -.72805036E+03  d E =-.323999E-16  mag=    -4.0000
  in kB     -17.74280   -19.15177   -33.86659     0.83772    -5.08620     2.95006
  largest force 44.4 meV/Å
point 6
DAV:  14    -0.728050598701E+03   -0.25032E-06   -0.19902E-06  7232   0.132E-02
   1 F= -.72805060E+03 E0= -.72805060E+03  d E =-.331364E-13  mag=    -4.0000
  in kB     -17.61719   -18.98424   -33.24411     0.81931    -5.11680     3.00490
  largest force 14.3 meV/Å
point 7
DAV:  14    -0.728050575680E+03   -0.12286E-06   -0.16010E-06  7200   0.136E-02
   1 F= -.72805058E+03 E0= -.72805058E+03  d E =-.864997E-11  mag=    -4.0000
  in kB     -17.55605   -18.95791   -32.97571     0.75257    -5.09288     2.88738
  largest force 18.8 meV/Å
point 8
DAV:  14    -0.728050623546E+03   -0.25626E-07   -0.62619E-07  7200   0.840E-03
   1 F= -.72805062E+03 E0= -.72805062E+03  d E =-.100955E-60  mag=    -4.0000
  in kB     -17.62556   -19.04330   -33.21008     0.78161    -5.12528     2.95019
  largest force 6.7 meV/Å
point 9
DAV:  14    -0.728050625300E+03   -0.51063E-07   -0.57818E-07  7200   0.760E-03
   1 F= -.72805063E+03 E0= -.72805063E+03  d E =-.462111E-57  mag=    -4.0000
  in kB     -17.61703   -19.02509   -33.20659     0.77171    -5.07466     2.93595
  largest force 10.2 meV/Å
point 10
DAV:  31    -0.728050700484E+03   -0.19683E-05   -0.14868E-05 12072   0.189E-02
   1 F= -.72805070E+03 E0= -.72805070E+03  d E =-.262655E-46  mag=    -3.9999
  in kB     -17.61716   -19.05085   -33.22308     0.78278    -5.11010     2.94591
  largest force 5.7 meV/Å
point 11
DAV:  14    -0.728050671379E+03   -0.35371E-06   -0.87273E-07  9120   0.989E-03
   1 F= -.72805067E+03 E0= -.72805067E+03  d E =-.431194E-31  mag=    -4.0000
  in kB     -17.62719   -19.04389   -33.21713     0.78075    -5.11873     2.94703
  largest force 4.7 meV/Å
```

The last point's cell, positions and forces are:

```
  volume of cell :      647.82
      direct lattice vectors                 reciprocal lattice vectors
     8.590877900  0.005899000 -0.009190100     0.116400206  0.044452415  0.026352709
    -3.192448200  8.361082100 -0.002605500    -0.000066934  0.119580608  0.014187562
    -1.632897200 -1.070976100  9.019074500     0.000118588  0.000079841  0.110907073

 POSITION                                       TOTAL-FORCE (eV/Angst)
 -----------------------------------------------------------------------------------
      3.99750      3.14357      8.38746        -0.000830      0.001058      0.001136
      5.26815      1.21597      6.24062         0.000001     -0.000690      0.000439
      2.55657      5.69605      7.88663        -0.000192     -0.000283     -0.000931
      1.57208     -0.35136      5.58821        -0.000480      0.000637      0.000569
     -1.08860      5.69974      6.12551        -0.000164      0.000594      0.000026
      0.26722      1.48330      7.84210         0.000769     -0.000119     -0.001515
     -1.79969      3.62117      4.49430        -0.000890     -0.001311     -0.001095
      6.03233      3.96288      2.14788         0.000912     -0.000439      0.001055
      5.92482      1.32848      8.81480         0.001341     -0.000646      0.000255
      4.21371      2.29310      0.21471        -0.000641      0.001045     -0.000041
      3.98269      3.67609      5.65351         0.001128     -0.000217      0.000221
      3.61292     -0.76205      6.94770        -0.000713      0.000020      0.000393
      2.11806      1.78147      4.14097         0.000201     -0.000268      0.001108
      0.83266      3.66051      6.24450         0.000049     -0.000204      0.001001
     -1.88124      7.32521      7.94795         0.000119      0.000317     -0.002226
     -2.52311      7.93597      2.95963        -0.001111      0.000040      0.000205
     -0.50640      1.18504      5.39787         0.001372      0.000434      0.001228
     -1.15729      1.92816      2.70168         0.000486      0.000026      0.000131
      3.21762      7.80557      3.91773         0.000001      0.000124      0.000886
      4.48068      5.96643      1.75365        -0.001330      0.000172     -0.000298
      5.07665      2.02180      3.43349        -0.000455     -0.000732     -0.000583
      0.80008      4.36364      1.03132         0.000170     -0.000561      0.000561
      1.37633      2.03238      1.53149         0.000310      0.000711      0.000370
     -0.51390      6.15336      3.33875        -0.000236      0.000066     -0.000354
     -2.75533      8.31540      0.08038        -0.000158     -0.001147     -0.002475
      6.82795     -0.71942      6.70191         0.000610     -0.000059      0.000819
      5.17570      5.94097      4.41277        -0.000032      0.000193      0.000354
      1.71623      5.89222      4.71392         0.000614      0.000046      0.000102
      6.27089      0.02944      1.10488         0.002166      0.000500     -0.001600
      2.86816      3.94271      2.39397        -0.000626      0.001457     -0.000414
     -0.31165      5.45036      8.65454         0.000263     -0.000438      0.001031
      3.23730      0.02187      1.75840        -0.000601      0.000062     -0.000004
      0.60938      3.63565      3.37577         0.000550      0.000131     -0.000859
     -1.83395      3.31140      7.33573         0.000002     -0.000412      0.000918
     -1.29110      5.92309      0.91386        -0.000777     -0.000519     -0.000335
     -3.63859      5.58865      7.32172        -0.001054     -0.000222     -0.000092
     -1.02704      7.10518      6.74169        -0.000503      0.000444      0.000405
      6.35672      2.87322      3.19828         0.000247      0.000038      0.000029
      1.42943      3.43447      2.15626        -0.000790      0.000445      0.000016
      3.86662      6.53456      7.75570         0.000367      0.001139      0.000427
     -1.56283      1.32225      7.05364        -0.000055     -0.000298     -0.000401
     -2.35179      6.00767      2.60559         0.001762      0.000069     -0.000239
     -2.90922      4.62186      5.83287         0.000397      0.000071     -0.001261
      0.09538      4.84806      4.73072        -0.000148     -0.000103     -0.000716
     -0.37222     -0.47373      4.53634        -0.000172     -0.000035     -0.001209
      7.83222      1.06065      1.08767         0.000301      0.000366      0.001208
      2.63324      1.28868      0.27131         0.000485     -0.000934      0.000437
     -2.79657      3.27107      8.97648         0.000156      0.000006      0.000564
      3.77103      1.74631      5.09808        -0.000718      0.000534      0.002769
      2.59432     -0.15308      3.75552        -0.001208      0.000944      0.000445
      4.14941      4.18651      0.78478        -0.001119     -0.000169     -0.001163
      3.72629      1.27476      7.60057        -0.001865      0.001843     -0.001653
      2.59016      3.68066      7.14012         0.000673     -0.004450     -0.001368
      1.36990      1.67354      6.03250         0.000187      0.000048      0.001316
      2.97492      6.43932      0.59138        -0.001017      0.001250      0.001643
      0.18261      3.52257      8.23331        -0.000316     -0.000169      0.000825
      4.89211     -0.57653      5.30421         0.002038      0.000409      0.001639
      2.92635      5.95557      3.11252        -0.003513      0.001161     -0.002725
      4.99155     -0.00037      2.69182         0.002562     -0.001168     -0.002079
      0.58318      6.38897      1.52647         0.001476     -0.000807      0.001105
 -----------------------------------------------------------------------------------
    total drift:                                0.008895      0.013267      0.009116
```

Strain 3 reversed is ε₃ = −1%.

```
point 1
DAV:  33    -0.728007101827E+03   -0.11684E-05   -0.65311E-06 10752   0.172E-02
   1 F= -.72800710E+03 E0= -.72800710E+03  d E =-.276515E-44  mag=    -4.0000
  in kB       9.34790     5.25795    37.73846    -1.51909     2.02566    -5.58166
  largest force 483.7 meV/Å
point 2
DAV:  15    -0.728042357532E+03    0.12825E-05   -0.56033E-06 10584   0.156E-02
   1 F= -.72804236E+03 E0= -.72804236E+03  d E =-.566173E-28  mag=    -4.0000
  in kB       0.99682     4.30085    16.60518    -0.99091     5.53963    -2.20069
  largest force 57.6 meV/Å
point 3
DAV:  11    -0.728044092163E+03   -0.12865E-05   -0.17578E-05 13400   0.209E-02
   1 F= -.72804409E+03 E0= -.72804409E+03  d E =-.118697E-20  mag=    -4.0000
  in kB       2.28136     3.37170    18.58593    -1.09982     5.25228    -3.42918
  largest force 37.5 meV/Å
point 4
DAV:   9    -0.728044352375E+03    0.28639E-05   -0.43907E-06 10624   0.187E-02
   1 F= -.72804435E+03 E0= -.72804435E+03  d E =-.121061E-18  mag=    -4.0000
  in kB       2.48704     3.74957    19.00361    -1.08927     5.16798    -3.00802
  largest force 24.3 meV/Å
point 5
DAV:  14    -0.728044306172E+03   -0.99695E-07   -0.16904E-06  7728   0.131E-02
   1 F= -.72804431E+03 E0= -.72804431E+03  d E =-.474689E-15  mag=    -4.0000
  in kB       2.24967     3.67797    18.77421    -1.03385     5.15509    -2.99128
  largest force 27.9 meV/Å
point 6
DAV:  14    -0.728044382405E+03   -0.26825E-06   -0.14080E-06  7416   0.119E-02
   1 F= -.72804438E+03 E0= -.72804438E+03  d E =-.471754E-12  mag=    -4.0000
  in kB       2.20009     3.68807    18.63737    -1.07841     5.25348    -3.12740
  largest force 16.2 meV/Å
point 7
DAV:  14    -0.728044382899E+03   -0.57524E-07   -0.11254E-06  7200   0.102E-02
   1 F= -.72804438E+03 E0= -.72804438E+03  d E =-.161530E-65  mag=    -4.0000
  in kB       2.44077     3.66690    18.87185    -1.09634     5.17130    -3.07607
  largest force 14.4 meV/Å
point 8
DAV:  14    -0.728044421198E+03   -0.13140E-07   -0.89319E-07  7200   0.101E-02
   1 F= -.72804442E+03 E0= -.72804442E+03  d E =-.737900E-70  mag=    -4.0000
  in kB       2.29668     3.58455    18.75990    -1.05518     5.16445    -3.05273
  largest force 12.3 meV/Å
point 9
DAV:  14    -0.728044422080E+03   -0.10373E-06   -0.66231E-07  7200   0.823E-03
   1 F= -.72804442E+03 E0= -.72804442E+03  d E =-.280230E-18  mag=    -4.0000
  in kB       2.31079     3.67920    18.77207    -1.09136     5.23355    -3.11564
  largest force 11.2 meV/Å
point 10
DAV:  14    -0.728044428197E+03   -0.48458E-08   -0.43961E-07  7200   0.617E-03
   1 F= -.72804443E+03 E0= -.72804443E+03  d E =-.491595E-17  mag=    -4.0000
  in kB       2.33947     3.63891    18.80551    -1.09328     5.17962    -3.06966
  largest force 8.0 meV/Å
point 11
DAV:  33    -0.728044496626E+03   -0.26366E-05   -0.83071E-06 11240   0.187E-02
   1 F= -.72804450E+03 E0= -.72804450E+03  d E =-.175706E-55  mag=    -4.0000
  in kB       2.36565     3.65011    18.81163    -1.08951     5.18591    -3.07381
  largest force 4.9 meV/Å
point 12
DAV:  14    -0.728044479368E+03   -0.12653E-05   -0.55994E-07  8928   0.778E-03
   1 F= -.72804448E+03 E0= -.72804448E+03  d E =-.445607E-27  mag=    -4.0000
  in kB       2.35099     3.64028    18.80654    -1.09186     5.18207    -3.07291
  largest force 5.9 meV/Å
```

The last point's cell, positions and forces are:

```
  volume of cell :      634.99
      direct lattice vectors                 reciprocal lattice vectors
     8.590877900  0.005899000 -0.009008100     0.116400206  0.044452415  0.026885087
    -3.192448200  8.361082100 -0.002553900    -0.000066934  0.119580608  0.014474179
    -1.632897200 -1.070976100  8.840478900     0.000118588  0.000079841  0.113147620

 POSITION                                       TOTAL-FORCE (eV/Angst)
 -----------------------------------------------------------------------------------
      4.00803      3.14682      8.21605         0.000275     -0.000039      0.000211
      5.27753      1.22288      6.11094        -0.000261      0.000008     -0.000096
      2.54529      5.71069      7.68663        -0.000380     -0.001709      0.000644
      1.55972     -0.34929      5.48757        -0.000306     -0.000192      0.000210
     -1.10990      5.70115      6.00779         0.000337      0.000352     -0.000061
      0.27154      1.48277      7.69775         0.000251     -0.000604      0.000157
     -1.79823      3.62080      4.41403         0.000060     -0.000112     -0.000635
      6.07308      3.96443      2.06629         0.000336      0.000454      0.000222
      5.92515      1.31396      8.65245        -0.000620     -0.000977      0.000931
      4.22180      2.29404      0.24450        -0.000279      0.000584      0.000881
      3.98250      3.67771      5.50325         0.000921      0.000784     -0.002197
      3.60175     -0.76910      6.83949         0.000118      0.000054     -0.000184
      2.12125      1.78293      4.02440        -0.001312      0.000097      0.000896
      0.83251      3.65643      6.10660        -0.000612     -0.000981     -0.000272
     -1.90686      7.31241      7.82234        -0.000198     -0.000046     -0.000694
     -2.53791      7.94551      2.88316        -0.000599     -0.000160     -0.000649
     -0.49848      1.20719      5.27312         0.000491     -0.000090      0.000227
     -1.14685      1.91657      2.66877        -0.000158     -0.000377      0.000488
      3.21945      7.81423      3.83841         0.000220     -0.000004      0.000055
      4.48572      5.97554      1.71071        -0.000515     -0.001022      0.000666
      5.07131      2.03882      3.32818        -0.000598     -0.000189     -0.000259
      0.78958      4.36479      1.02549         0.000423     -0.000401      0.000048
      1.36417      2.03210      1.50513        -0.000281     -0.000556     -0.000206
     -0.52002      6.15867      3.28195        -0.000147     -0.000205     -0.000100
     -2.75905      8.29524      0.09440        -0.000238     -0.000688      0.000037
      6.86474     -0.71559      6.53858        -0.001038     -0.000294      0.000909
      5.16313      5.93958      4.32455         0.000511      0.000381     -0.000546
      1.71104      5.89347      4.64958        -0.000912     -0.000444      0.000253
      6.26705      0.03577      1.04868         0.000566     -0.000415     -0.000016
      2.86541      3.93795      2.37212        -0.000420     -0.000223     -0.000171
     -0.31299      5.45031      8.45078         0.000603     -0.000096      0.001310
      3.23399      0.02131      1.70887        -0.000389     -0.000170     -0.000424
      0.60050      3.62028      3.34615        -0.000489      0.000202      0.000383
     -1.83417      3.30698      7.19014         0.000097      0.000007      0.000812
     -1.28334      5.94085      0.87664        -0.000588     -0.000399      0.000341
     -3.64178      5.57481      7.18444        -0.000192      0.000168     -0.000594
     -1.03548      7.09839      6.63129        -0.000252     -0.000176      0.000129
      6.36486      2.87152      3.12494        -0.000104     -0.000178      0.000268
      1.42984      3.42727      2.13633        -0.000402      0.000083      0.000292
      3.86831      6.52938      7.59114         0.000639      0.000460     -0.000007
     -1.55654      1.32802      6.91392        -0.000089     -0.000391     -0.000371
     -2.34977      6.01942      2.54593         0.001399     -0.000191      0.000258
     -2.90858      4.60901      5.72236         0.000033     -0.000276      0.000712
      0.08758      4.85575      4.65586         0.000528      0.000327     -0.001155
     -0.37857     -0.47813      4.46814        -0.000645      0.000229     -0.000749
      7.85210      1.03130      1.08938        -0.000048     -0.000289      0.000270
      2.63698      1.30717      0.27922         0.000008     -0.000354      0.001249
     -2.79547      3.24641      8.83438        -0.000001     -0.000022      0.000091
      3.77234      1.74164      4.98161        -0.000491      0.002176      0.001619
      2.58720     -0.15164      3.67579         0.000334      0.000297     -0.001824
      4.14900      4.19321      0.77285         0.000579     -0.000642      0.001040
      3.73684      1.27158      7.46543         0.001886      0.001516      0.001087
      2.59451      3.68445      6.98139         0.003109     -0.003695     -0.003346
      1.37339      1.67654      5.90557        -0.001928      0.002287     -0.000899
      2.97383      6.44298      0.56349         0.000104      0.000620      0.001445
      0.17925      3.52128      8.06664        -0.001537      0.000814      0.000568
      4.88647     -0.57186      5.20885         0.000903      0.002683      0.002054
      2.93277      5.95499      3.06796         0.002249     -0.000107      0.000290
      4.98988      0.00604      2.62239         0.000394      0.002439     -0.003808
      0.58318      6.39324      1.49028        -0.001349     -0.000308     -0.001788
 -----------------------------------------------------------------------------------
    total drift:                                0.016030      0.031901     -0.022551
```

Strain 4 is ε₄ = 1.5%.

```
point 1
DAV:  30    -0.728031242433E+03   -0.26864E-05   -0.25298E-05 13032   0.214E-02
   1 F= -.72803124E+03 E0= -.72803124E+03  d E =-.676296E-12  mag=    -3.9998
  in kB      -8.96698   -18.56104   -10.80454    -0.71133   -22.94788     2.46288
  largest force 561.3 meV/Å
point 2
DAV:  13    -0.728058618311E+03   -0.29807E-05   -0.22591E-05 16232   0.270E-02
   1 F= -.72805862E+03 E0= -.72805862E+03  d E =-.132383E-43  mag=    -4.0000
  in kB     -11.60299   -15.65623   -16.39455     0.50109   -12.45010     0.00803
  largest force 79.4 meV/Å
point 3
DAV:  10    -0.728059789256E+03    0.25459E-05   -0.17920E-05 14504   0.227E-02
   1 F= -.72805979E+03 E0= -.72805979E+03  d E =-.112447E-31  mag=    -4.0000
  in kB     -11.24632   -16.73538   -15.79826     0.44052   -13.22127     0.13856
  largest force 71.6 meV/Å
point 4
DAV:   8    -0.728060207253E+03    0.21426E-05   -0.14273E-05 13792   0.213E-02
   1 F= -.72806021E+03 E0= -.72806021E+03  d E =-.658969E-23  mag=    -4.0000
  in kB     -11.10650   -16.60179   -15.71072     0.40009   -13.40134     0.15846
  largest force 33.8 meV/Å
point 5
DAV:  14    -0.728060167052E+03   -0.20693E-06   -0.87505E-07  7680   0.948E-03
   1 F= -.72806017E+03 E0= -.72806017E+03  d E =-.475969E-17  mag=    -4.0000
  in kB     -11.17360   -16.56263   -15.70341     0.37757   -13.30454     0.00603
  largest force 19.8 meV/Å
point 6
DAV:  14    -0.728060243103E+03   -0.56316E-07   -0.10293E-06  7536   0.106E-02
   1 F= -.72806024E+03 E0= -.72806024E+03  d E =-.584098E-15  mag=    -4.0000
  in kB     -11.19202   -16.44590   -15.78750     0.41579   -13.27451     0.11301
  largest force 18.8 meV/Å
point 7
DAV:  14    -0.728060244209E+03   -0.80778E-07   -0.97360E-07  7200   0.957E-03
   1 F= -.72806024E+03 E0= -.72806024E+03  d E =-.432560E-13  mag=    -4.0000
  in kB     -11.15387   -16.59870   -15.74394     0.40840   -13.32190     0.09857
  largest force 14.1 meV/Å
point 8
DAV:  14    -0.728060265932E+03   -0.10015E-06   -0.71922E-07  7200   0.885E-03
   1 F= -.72806027E+03 E0= -.72806027E+03  d E =-.105429E-11  mag=    -4.0000
  in kB     -11.15356   -16.58483   -15.69372     0.37934   -13.29548     0.04039
  largest force 9.5 meV/Å
point 9
DAV:  14    -0.728060269456E+03   -0.68248E-07   -0.87211E-07  7200   0.900E-03
   1 F= -.72806027E+03 E0= -.72806027E+03  d E =-.721179E-67  mag=    -4.0000
  in kB     -11.21161   -16.52216   -15.80522     0.42146   -13.30241     0.12325
  largest force 12.3 meV/Å
point 10
DAV:  14    -0.728060274157E+03   -0.86235E-07   -0.39175E-07  7200   0.591E-03
   1 F= -.72806027E+03 E0= -.72806027E+03  d E =-.232284E-71  mag=    -4.0000
  in kB     -11.14166   -16.54532   -15.70564     0.39163   -13.30102     0.06134
  largest force 5.8 meV/Å
point 11
DAV:  14    -0.728060274593E+03   -0.60681E-08   -0.61809E-08  7200   0.299E-03
   1 F= -.72806027E+03 E0= -.72806027E+03  d E =-.102253E-17  mag=    -4.0000
  in kB     -11.14179   -16.54782   -15.70745     0.39218   -13.30034     0.06015
  largest force 4.5 meV/Å
```

The last point's cell, positions and forces are:

```
  volume of cell :      641.37
      direct lattice vectors                 reciprocal lattice vectors
     8.590877900  0.005830800 -0.009054900     0.116400206  0.044255282  0.026284321
    -3.192448200  8.361062800  0.060128400    -0.000066934  0.119479857  0.013433339
    -1.632897200 -1.004002800  8.921744400     0.000118589 -0.000760323  0.112021846

 POSITION                                       TOTAL-FORCE (eV/Angst)
 -----------------------------------------------------------------------------------
      4.00532      3.19564      8.32847         0.000024     -0.000157     -0.000714
      5.26785      1.25662      6.18659        -0.000213     -0.000527      0.000298
      2.56252      5.75082      7.83403        -0.001101      0.000703     -0.001382
      1.56372     -0.30151      5.53045        -0.000562     -0.000286      0.000900
     -1.09560      5.75092      6.11028        -0.000375     -0.000385      0.000280
      0.26538      1.54529      7.78185         0.000012      0.000420      0.000078
     -1.80646      3.64714      4.48406         0.000204     -0.000436     -0.000143
      6.05558      3.98843      2.13687         0.001056     -0.000349     -0.000514
      5.94107      1.37871      8.75570        -0.000391     -0.000226     -0.000055
      4.21299      2.29576      0.25310         0.000112      0.000621     -0.000420
      3.98579      3.71706      5.60352        -0.001110     -0.000423      0.000545
      3.60534     -0.71077      6.88859        -0.001120      0.000291      0.000772
      2.11906      1.81912      4.09139         0.000469      0.000051     -0.000378
      0.83270      3.70418      6.20168        -0.000101      0.000536      0.000319
     -1.89346      7.38153      7.94033        -0.000931      0.000075      0.000509
     -2.54982      7.98085      2.95938        -0.000179     -0.000174      0.000834
     -0.50244      1.23638      5.34239         0.000191      0.000978      0.000080
     -1.15306      1.94449      2.70576         0.000699     -0.001018     -0.000299
      3.21664      7.83111      3.93427         0.000035     -0.000723      0.000134
      4.47864      5.97319      1.77533        -0.000061      0.000823     -0.000690
      5.07466      2.04907      3.39658         0.000257      0.000024     -0.001394
      0.79366      4.37874      1.06124         0.000087      0.000341     -0.000063
      1.37109      2.04903      1.54401         0.000419      0.000304     -0.000052
     -0.52339      6.19475      3.34963        -0.000315      0.000020      0.000126
     -2.74683      8.29525      0.14425        -0.000980     -0.001404      0.000150
      6.84689     -0.66352      6.61118         0.002476     -0.000130      0.000253
      5.17816      5.98071      4.40971        -0.000319     -0.000122      0.000401
      1.70786      5.93095      4.72937         0.000397     -0.000257      0.000460
      6.28457      0.03538      1.08085         0.000124      0.000512     -0.001540
      2.86236      3.96140      2.41938         0.000085      0.000468     -0.000193
     -0.31061      5.51577      8.58486        -0.000454     -0.000096      0.000103
      3.23224      0.03496      1.72586        -0.000436     -0.000315      0.000195
      0.59679      3.66006      3.39229        -0.000181     -0.000031     -0.000043
     -1.83904      3.36447      7.28544         0.000156     -0.000131      0.000345
     -1.28511      5.93574      0.93116        -0.000075      0.000194     -0.000044
     -3.63375      5.63697      7.28704        -0.000125     -0.001071      0.000350
     -1.03218      7.14903      6.74264        -0.000204      0.000153      0.000070
      6.36315      2.89433      3.18871         0.000182      0.000077     -0.000412
      1.42633      3.44497      2.18192        -0.000034      0.000155     -0.000066
      3.87728      6.58499      7.72382        -0.000343     -0.000131     -0.000156
     -1.56425      1.37809      6.99483        -0.000230      0.000475      0.000132
     -2.35517      6.04357      2.61228         0.000770      0.000128      0.000367
     -2.90428      4.65543      5.81498         0.000075      0.000303      0.000082
      0.08691      4.89049      4.72828        -0.000510     -0.000070      0.000121
     -0.37658     -0.43568      4.49719        -0.000338      0.000557      0.000481
      7.87282      1.03525      1.12606        -0.000626     -0.000634     -0.000434
      2.62760      1.30102      0.27982         0.000674     -0.000003      0.000288
     -2.79256      3.31801      8.93792        -0.000319      0.000200      0.000482
      3.76875      1.78672      5.05026         0.001675     -0.001129     -0.001166
      2.58581     -0.11718      3.70840        -0.002719     -0.000709      0.001462
      4.14751      4.19080      0.81370        -0.000027      0.000941     -0.001408
      3.72918      1.32543      7.54826         0.001054      0.001397     -0.000982
      2.59410      3.72995      7.08638        -0.000608      0.002043      0.002024
      1.36832      1.72189      5.98010         0.001151      0.001056     -0.000021
      2.97309      6.44629      0.62181        -0.001066      0.001713     -0.001732
      0.18080      3.58463      8.17611        -0.000008      0.000626      0.000138
      4.88740     -0.53735      5.25277        -0.000114     -0.003492      0.002366
      2.92538      5.97705      3.13691         0.000756      0.001237      0.000002
      4.98943      0.02081      2.64892         0.002092     -0.003090     -0.002465
      0.58039      6.40511      1.55160         0.000937      0.000097      0.001615
 -----------------------------------------------------------------------------------
    total drift:                                0.009733      0.015169      0.012764
```

Strain 4 reversed is ε₄ = −1.5%.

```
point 1
DAV:  35    -0.728031792702E+03    0.27187E-05   -0.45208E-06 10160   0.171E-02
   1 F= -.72803179E+03 E0= -.72803179E+03  d E =-.366366E-42  mag=    -4.0000
  in kB      -6.43207     4.19976    -4.39014     0.79067    22.92695    -2.29492
  largest force 554.3 meV/Å
point 2
DAV:  18    -0.728056656792E+03    0.71285E-06   -0.23746E-06  9504   0.154E-02
   1 F= -.72805666E+03 E0= -.72805666E+03  d E =-.219397E-23  mag=    -4.0000
  in kB      -4.02889     0.10639     0.47073    -0.22459    11.71908     0.55512
  largest force 134.2 meV/Å
point 3
DAV:  14    -0.728040382726E+03   -0.22474E-05   -0.22090E-05 16168   0.269E-02
   1 F= -.72804038E+03 E0= -.72804038E+03  d E =-.746288E-16  mag=    -4.0000
  in kB      -3.47175     1.77476     2.02060    -0.70221    11.68650    -0.56985
  largest force 340.0 meV/Å
point 4
DAV:  13    -0.728058395432E+03   -0.17803E-06   -0.22822E-05 16528   0.303E-02
   1 F= -.72805840E+03 E0= -.72805840E+03  d E =-.107885E-55  mag=    -4.0000
  in kB      -4.64870     1.35962    -0.86586    -0.01810    13.82131    -0.57199
  largest force 134.5 meV/Å
point 5
DAV:  14    -0.728059789879E+03   -0.16646E-06   -0.19879E-06  7680   0.141E-02
   1 F= -.72805979E+03 E0= -.72805979E+03  d E =-.435418E-59  mag=    -4.0000
  in kB      -4.47402     1.63689    -0.33282    -0.19261    13.77457    -0.40087
  largest force 49.3 meV/Å
point 6
DAV:  14    -0.728060452249E+03    0.16826E-06   -0.18742E-06  7696   0.148E-02
   1 F= -.72806045E+03 E0= -.72806045E+03  d E =-.193022E-19  mag=    -4.0000
  in kB      -4.16758     1.27292     0.06148    -0.15030    12.96074    -0.01610
  largest force 38.3 meV/Å
point 7
DAV:  34    -0.728060495910E+03    0.28791E-05   -0.58260E-06 10648   0.171E-02
   1 F= -.72806050E+03 E0= -.72806050E+03  d E =-.105001E-45  mag=    -4.0000
  in kB      -4.15966     1.28829     0.06075    -0.14967    12.96583    -0.02158
  largest force 40.7 meV/Å
point 8
DAV:  14    -0.728060430646E+03    0.36314E-06   -0.14941E-06  9088   0.113E-02
   1 F= -.72806043E+03 E0= -.72806043E+03  d E =-.374086E-28  mag=    -4.0000
  in kB      -4.51672     1.23129    -0.28375    -0.20664    13.37658    -0.28575
  largest force 47.9 meV/Å
point 9
DAV:  14    -0.728060632625E+03    0.94587E-08   -0.94316E-07  7968   0.905E-03
   1 F= -.72806063E+03 E0= -.72806063E+03  d E =-.210203E-17  mag=    -4.0000
  in kB      -4.38234     1.28909    -0.23036    -0.14934    13.24391    -0.19297
  largest force 10.3 meV/Å
point 10
DAV:  14    -0.728060581727E+03    0.14484E-06   -0.10455E-06  7680   0.111E-02
   1 F= -.72806058E+03 E0= -.72806058E+03  d E =-.371621E-15  mag=    -4.0000
  in kB      -4.31659     1.26754    -0.10989    -0.13890    13.14653    -0.08003
  largest force 16.1 meV/Å
point 11
DAV:  14    -0.728060637432E+03   -0.13254E-06   -0.85781E-07  7584   0.902E-03
   1 F= -.72806064E+03 E0= -.72806064E+03  d E =-.208797E-13  mag=    -4.0000
  in kB      -4.38215     1.22567    -0.16086    -0.17502    13.24774    -0.23348
  largest force 8.4 meV/Å
point 12
DAV:  14    -0.728060638274E+03   -0.70693E-07   -0.91767E-07  7200   0.923E-03
   1 F= -.72806064E+03 E0= -.72806064E+03  d E =-.449949E-12  mag=    -4.0000
  in kB      -4.38279     1.31243    -0.23872    -0.14146    13.22892    -0.12654
  largest force 10.9 meV/Å
point 13
DAV:  14    -0.728060643480E+03   -0.75437E-07   -0.81950E-07  7200   0.835E-03
   1 F= -.72806064E+03 E0= -.72806064E+03  d E =-.565731E-11  mag=    -4.0000
  in kB      -4.36577     1.23106    -0.14827    -0.16551    13.20809    -0.18716
  largest force 10.3 meV/Å
point 14
DAV:  36    -0.728060690316E+03   -0.29895E-06   -0.33533E-06 10120   0.173E-02
   1 F= -.72806069E+03 E0= -.72806069E+03  d E =-.255930E-42  mag=    -4.0000
  in kB      -4.38176     1.22143    -0.16947    -0.17496    13.25479    -0.24006
  largest force 2.9 meV/Å
point 15
DAV:  14    -0.728060691484E+03   -0.38958E-06   -0.64425E-07  8672   0.769E-03
   1 F= -.72806069E+03 E0= -.72806069E+03  d E =-.244969E-22  mag=    -4.0000
  in kB      -4.39588     1.20490    -0.18216    -0.17563    13.25278    -0.23799
  largest force 3.2 meV/Å
```

The last point's cell, positions and forces are:

```
  volume of cell :      641.37
      direct lattice vectors                 reciprocal lattice vectors
     8.590877900  0.005967200 -0.009143300     0.116400206  0.044654549  0.026951145
    -3.192448200  8.361101400 -0.065287800    -0.000066933  0.119694813  0.015227149
    -1.632897200 -1.137949400  8.937809000     0.000118587  0.000920013  0.112023044

 POSITION                                       TOTAL-FORCE (eV/Angst)
 -----------------------------------------------------------------------------------
      4.00124      3.09570      8.27529         0.000251     -0.000741      0.000482
      5.27832      1.18292      6.16460        -0.000674      0.000102     -0.000259
      2.53899      5.65395      7.73817        -0.000827     -0.000756     -0.001898
      1.56846     -0.40036      5.54596        -0.000384     -0.000677      0.001604
     -1.10148      5.64977      6.02535         0.000952      0.000438     -0.000413
      0.27432      1.42017      7.75836         0.000550     -0.000073      0.000183
     -1.79208      3.59368      4.42395         0.000740      0.000397     -0.000370
      6.04730      3.93917      2.07718         0.000216      0.000461     -0.000345
      5.90908      1.26464      8.71042         0.000146      0.001580     -0.000883
      4.22604      2.29233      0.20713        -0.001000      0.000802     -0.000068
      3.97967      3.63695      5.55288         0.000034     -0.000214     -0.000495
      3.61017     -0.82007      6.89954        -0.000341      0.000223     -0.000412
      2.11994      1.74511      4.07387        -0.000142      0.000162     -0.000072
      0.83272      3.61225      6.14913        -0.000137     -0.000166     -0.000567
     -1.89354      7.25832      7.83217         0.000732     -0.000131      0.000598
     -2.51507      7.90071      2.88277         0.000495     -0.001048      0.001143
     -0.50205      1.15478      5.32879         0.000817      0.000433     -0.001059
     -1.15135      1.90126      2.66169         0.000195     -0.000491     -0.000998
      3.22065      7.78867      3.82323         0.001028      0.000028     -0.000196
      4.48665      5.96988      1.69002         0.000596     -0.000489     -0.000672
      5.07243      2.01106      3.36465        -0.000015      0.000739      0.000745
      0.79629      4.34948      0.99512         0.000467      0.000149     -0.000329
      1.37283      2.01656      1.49419         0.000933     -0.000291     -0.000187
     -0.51128      6.11651      3.27108         0.000272      0.000870     -0.000524
     -2.77168      8.31487      0.02996        -0.002393     -0.000302      0.001241
      6.84408     -0.77301      6.62751         0.001384     -0.000156     -0.000052
      5.16200      5.89880      4.32748         0.000503      0.000136     -0.001167
      1.71954      5.85476      4.63478        -0.000102      0.000078     -0.000026
      6.24783      0.03030      1.07021        -0.002660     -0.000466      0.000018
      2.87178      3.92108      2.34693        -0.000112     -0.000172      0.000417
     -0.31447      5.38417      8.51972         0.000778     -0.000184      0.000068
      3.23905      0.00848      1.74193        -0.000348     -0.000303      0.001008
      0.61385      3.59696      3.33022         0.000118     -0.000490     -0.000489
     -1.82741      3.25313      7.23843         0.000214      0.000029      0.000040
     -1.28973      5.92889      0.85891         0.000378      0.000962      0.000715
     -3.64529      5.52764      7.21827        -0.000660      0.000350      0.000904
     -1.02973      7.05468      6.63244         0.000352     -0.000142     -0.000080
      6.35766      2.85030      3.13363        -0.000020      0.000035     -0.000068
      1.43352      3.41769      2.11128        -0.000011     -0.000118      0.000132
      3.85707      6.47806      7.62245        -0.000037      0.000198      0.000141
     -1.55435      1.27115      6.97272        -0.000280     -0.000359      0.001114
     -2.34685      5.98308      2.53872         0.000194      0.000647      0.000054
     -2.91268      4.57505      5.73974         0.000586      0.000764     -0.000276
      0.09633      4.81333      4.65948         0.000471     -0.000135      0.000425
     -0.37415     -0.51997      4.51156        -0.000210     -0.000141     -0.000505
      7.80574      1.05509      1.04810        -0.002385      0.000760     -0.000717
      2.64639      1.29807      0.27454         0.000274      0.000321      0.000117
     -2.79761      3.20162      8.86924         0.000094     -0.000161     -0.000505
      3.77432      1.70133      5.02969        -0.000034      0.000651     -0.001270
      2.59493     -0.18754      3.72235         0.001721     -0.000748     -0.001693
      4.15219      4.18977      0.74451        -0.001196      0.000522     -0.000328
      3.73529      1.22177      7.51766         0.001016      0.001638      0.000648
      2.59100      3.63388      7.03515        -0.000735      0.000130     -0.002288
      1.37503      1.62736      5.95775         0.000612      0.001255      0.001919
      2.97497      6.43600      0.53285         0.001267     -0.002348      0.000676
      0.18195      3.45889      8.12336         0.000882     -0.001004      0.001540
      4.89157     -0.61086      5.26067        -0.001813      0.000543      0.001886
      2.93270      5.93412      3.04363        -0.001301     -0.000838      0.001147
      4.99203     -0.01573      2.66648        -0.001055     -0.002313     -0.001973
      0.58550      6.37693      1.46473        -0.000396      0.000053      0.002220
 -----------------------------------------------------------------------------------
    total drift:                               -0.020567      0.042694      0.003900
```

Strain 5 is ε₅ = 1.5%.

```
point 1
DAV:  34    -0.728016714820E+03   -0.98074E-06   -0.56117E-06 10440   0.177E-02
   1 F= -.72801671E+03 E0= -.72801671E+03  d E =-.209622E-22  mag=    -4.0000
  in kB      -5.81427    -8.91556     0.84287    -1.00157     2.34128   -27.92401
  largest force 560.3 meV/Å
point 2
DAV:  17    -0.728057933335E+03    0.63206E-06   -0.28497E-05 15400   0.213E-02
   1 F= -.72805793E+03 E0= -.72805793E+03  d E =-.117308E-11  mag=    -4.0000
  in kB      -1.17673    -4.68865    -3.62056    -2.94826    -0.37755    -8.34305
  largest force 166.1 meV/Å
point 3
DAV:  19    -0.728060614573E+03   -0.15384E-05   -0.97185E-06 11560   0.175E-02
   1 F= -.72806061E+03 E0= -.72806061E+03  d E =-.500005E-18  mag=    -4.0000
  in kB      -2.81469    -6.19020    -4.41737    -2.33434     0.47603   -11.22571
  largest force 185.4 meV/Å
point 4
DAV:  17    -0.728060330100E+03   -0.22724E-05   -0.14422E-05 12304   0.160E-02
   1 F= -.72806033E+03 E0= -.72806033E+03  d E =-.782361E-17  mag=    -4.0000
  in kB      -2.45702    -5.86691    -2.16220    -2.09098     0.46420   -13.33306
  largest force 156.7 meV/Å
point 5
DAV:  14    -0.728064417241E+03   -0.25509E-05   -0.78691E-06 10120   0.198E-02
   1 F= -.72806442E+03 E0= -.72806442E+03  d E =-.272689E-14  mag=    -4.0000
  in kB      -2.70116    -6.08605    -3.57864    -2.37478     0.38182   -11.96127
  largest force 39.9 meV/Å
point 6
DAV:  14    -0.728064713962E+03   -0.17307E-06   -0.22460E-06  7304   0.140E-02
   1 F= -.72806471E+03 E0= -.72806471E+03  d E =-.216394E-13  mag=    -4.0000
  in kB      -2.36076    -5.65793    -3.15610    -2.37233     0.16216   -11.73164
  largest force 16.6 meV/Å
point 7
DAV:  14    -0.728064737320E+03    0.47090E-07   -0.66399E-07  7200   0.844E-03
   1 F= -.72806474E+03 E0= -.72806474E+03  d E =-.138351E-12  mag=    -4.0000
  in kB      -2.49075    -5.80215    -3.26023    -2.35247     0.26021   -11.80263
  largest force 10.2 meV/Å
point 8
DAV:  32    -0.728064800734E+03   -0.12774E-05   -0.82779E-06 10936   0.175E-02
   1 F= -.72806480E+03 E0= -.72806480E+03  d E =-.981379E-38  mag=    -4.0001
  in kB      -2.49370    -5.80482    -3.27089    -2.35128     0.26747   -11.81157
  largest force 8.2 meV/Å
point 9
DAV:  14    -0.728064680370E+03    0.23650E-06   -0.20688E-06  9312   0.110E-02
   1 F= -.72806468E+03 E0= -.72806468E+03  d E =-.115070E-20  mag=    -4.0000
  in kB      -2.46490    -5.79955    -3.35062    -2.31960     0.22204   -11.78470
  largest force 33.0 meV/Å
point 10
DAV:  14    -0.728064515485E+03   -0.11656E-06   -0.22254E-06  8184   0.132E-02
   1 F= -.72806452E+03 E0= -.72806452E+03  d E =-.327342E-14  mag=    -4.0000
  in kB      -2.20684    -5.54581    -3.03431    -2.28169     0.16852   -11.75083
  largest force 32.2 meV/Å
point 11
DAV:  14    -0.728064737192E+03   -0.17627E-06   -0.14587E-06  7680   0.120E-02
   1 F= -.72806474E+03 E0= -.72806474E+03  d E =-.186563E-11  mag=    -4.0000
  in kB      -2.47405    -5.80649    -3.26898    -2.34494     0.23189   -11.79310
  largest force 15.4 meV/Å
point 12
DAV:  14    -0.728064683409E+03   -0.94326E-07   -0.11985E-06  7608   0.108E-02
   1 F= -.72806468E+03 E0= -.72806468E+03  d E =-.335854E-61  mag=    -4.0000
  in kB      -2.33769    -5.64206    -3.13395    -2.32467     0.21789   -11.77155
  largest force 37.9 meV/Å
point 13
DAV:  14    -0.728064759130E+03   -0.15039E-06   -0.11406E-06  7200   0.104E-02
   1 F= -.72806476E+03 E0= -.72806476E+03  d E =-.156896E-19  mag=    -4.0000
  in kB      -2.43630    -5.75955    -3.25485    -2.31737     0.23848   -11.80710
  largest force 14.9 meV/Å
point 14
DAV:  14    -0.728064749474E+03   -0.71799E-07   -0.57082E-07  7200   0.726E-03
   1 F= -.72806475E+03 E0= -.72806475E+03  d E =-.107704E-17  mag=    -4.0000
  in kB      -2.39844    -5.71236    -3.22715    -2.34525     0.23877   -11.80638
  largest force 10.9 meV/Å
point 15
DAV:  32    -0.728064800734E+03   -0.12776E-05   -0.82779E-06 10936   0.175E-02
   1 F= -.72806480E+03 E0= -.72806480E+03  d E =-.981379E-38  mag=    -4.0001
  in kB      -2.49370    -5.80482    -3.27089    -2.35128     0.26747   -11.81157
  largest force 8.2 meV/Å
point 16
DAV:  14    -0.728064680370E+03    0.23669E-06   -0.20688E-06  9312   0.110E-02
   1 F= -.72806468E+03 E0= -.72806468E+03  d E =-.115070E-20  mag=    -4.0000
  in kB      -2.46489    -5.79955    -3.35062    -2.31960     0.22204   -11.78470
  largest force 33.0 meV/Å
point 17
DAV:  14    -0.728064515485E+03   -0.11687E-06   -0.22245E-06  8184   0.132E-02
   1 F= -.72806452E+03 E0= -.72806452E+03  d E =-.327343E-14  mag=    -4.0000
  in kB      -2.20679    -5.54578    -3.03424    -2.28168     0.16854   -11.75081
  largest force 32.2 meV/Å
point 18
DAV:  14    -0.728064737185E+03   -0.18100E-06   -0.14696E-06  7680   0.120E-02
   1 F= -.72806474E+03 E0= -.72806474E+03  d E =-.186579E-11  mag=    -4.0000
  in kB      -2.47404    -5.80652    -3.26893    -2.34489     0.23187   -11.79307
  largest force 15.4 meV/Å
point 19
DAV:  14    -0.728064688204E+03   -0.94064E-07   -0.11789E-06  7632   0.108E-02
   1 F= -.72806469E+03 E0= -.72806469E+03  d E =-.338550E-61  mag=    -4.0000
  in kB      -2.33972    -5.64543    -3.13554    -2.32547     0.21876   -11.77280
  largest force 38.3 meV/Å
point 20
DAV:  14    -0.728064759162E+03   -0.15067E-06   -0.11016E-06  7200   0.102E-02
   1 F= -.72806476E+03 E0= -.72806476E+03  d E =-.156670E-19  mag=    -4.0000
  in kB      -2.43672    -5.75855    -3.25544    -2.31813     0.23870   -11.80807
  largest force 15.2 meV/Å
point 21
DAV:  14    -0.728064735702E+03   -0.64625E-07   -0.52997E-07  7200   0.719E-03
   1 F= -.72806474E+03 E0= -.72806474E+03  d E =-.835871E-18  mag=    -4.0000
  in kB      -2.49248    -5.80444    -3.26260    -2.35077     0.26066   -11.80370
  largest force 13.8 meV/Å
point 22
DAV:  14    -0.728064736427E+03   -0.32902E-07   -0.10148E-07  7200   0.361E-03
   1 F= -.72806474E+03 E0= -.72806474E+03  d E =-.308325E-16  mag=    -4.0000
  in kB      -2.49082    -5.80353    -3.26066    -2.35127     0.26145   -11.80353
  largest force 10.1 meV/Å
```

The last point's cell, positions and forces are:

```
  volume of cell :      641.37
      direct lattice vectors                 reciprocal lattice vectors
     8.590809700  0.005899000  0.055332500     0.116207120  0.044452414  0.025744683
    -3.192467500  8.361082100 -0.026523100    -0.000174415  0.119580608  0.014330746
    -1.565923900 -1.070976100  8.917530000    -0.000721574  0.000079841  0.112021555

 POSITION                                       TOTAL-FORCE (eV/Angst)
 -----------------------------------------------------------------------------------
      4.07098      3.15327      8.31527         0.000279     -0.000127      0.000904
      5.33053      1.22507      6.20015         0.000661      0.000166      0.000867
      2.60194      5.71014      7.78534        -0.000470     -0.001755     -0.001346
      1.60086     -0.35440      5.57216        -0.001186      0.000421     -0.001686
     -1.05697      5.69880      6.07124         0.000714      0.000461     -0.000176
      0.32122      1.47952      7.77675        -0.000446     -0.000103     -0.000304
     -1.78138      3.61053      4.42916         0.001152      0.000017      0.001194
      6.07271      3.96578      2.14286         0.000797      0.000025     -0.000520
      5.97788      1.33503      8.76555         0.000183      0.001118     -0.001054
      4.21473      2.29966      0.26261        -0.000074      0.000306      0.000837
      4.03042      3.67527      5.59535         0.004748      0.000733     -0.000851
      3.64791     -0.76250      6.92510         0.001563     -0.000389     -0.000467
      2.16990      1.77777      4.10159         0.000435     -0.000710      0.000226
      0.89185      3.65999      6.18635        -0.000913      0.000373     -0.000092
     -1.84351      7.30688      7.89832         0.000847     -0.000260     -0.001226
     -2.48351      7.93330      2.92338         0.002490     -0.000272      0.000665
     -0.44654      1.20883      5.32430        -0.000568     -0.001551     -0.000621
     -1.13028      1.92217      2.65813        -0.000135     -0.000826      0.000110
      3.25688      7.81137      3.89200        -0.001986      0.000373     -0.000892
      4.50197      5.98028      1.75479        -0.000518      0.001531      0.000629
      5.09354      2.02650      3.40012         0.000725      0.002068      0.000733
      0.79626      4.35647      1.05086        -0.001098      0.000623     -0.000826
      1.38512      2.02712      1.53682         0.001034     -0.000756      0.000062
     -0.49989      6.14310      3.31745        -0.000358      0.000344     -0.000209
     -2.78418      8.30238      0.06384        -0.002357     -0.000260      0.002179
      6.91841     -0.71259      6.66239        -0.003311      0.000418      0.000577
      5.20210      5.94011      4.41554        -0.000278      0.000358     -0.000785
      1.73814      5.89486      4.69796         0.001167     -0.000144     -0.002395
      6.25703      0.03438      1.10140        -0.005779     -0.000501      0.000246
      2.87451      3.94484      2.40400         0.000411      0.002697     -0.000537
     -0.23470      5.44789      8.55549        -0.001608      0.001037     -0.001125
      3.26337      0.01801      1.77105         0.000057      0.000134      0.000479
      0.62668      3.60736      3.38627         0.002080     -0.001050     -0.000675
     -1.76280      3.31269      7.24813        -0.000727      0.000366     -0.001052
     -1.26944      5.94373      0.88553        -0.000876      0.001052      0.000019
     -3.58311      5.58155      7.22954        -0.001253      0.002737     -0.001503
     -0.98861      7.09943      6.69146        -0.000605     -0.001759      0.002592
      6.38021      2.87319      3.19647        -0.000003      0.000265     -0.000215
      1.44086      3.42521      2.16268        -0.000726     -0.000692      0.002144
      3.92189      6.53650      7.69559         0.001388     -0.001756     -0.001422
     -1.50386      1.33406      6.96554         0.000658     -0.000366      0.001487
     -2.33225      6.01452      2.56349        -0.000052      0.000687     -0.000476
     -2.86984      4.61678      5.74873         0.001433     -0.001123      0.002074
      0.12668      4.84677      4.70433        -0.000489      0.000546     -0.000298
     -0.34627     -0.47730      4.51430         0.001194      0.000039      0.000393
      7.81303      1.05785      1.11446        -0.002905      0.002307     -0.002521
      2.64314      1.29732      0.31017         0.000325      0.001112      0.000022
     -2.73622      3.27361      8.88002         0.000773      0.001933     -0.000935
      3.81759      1.73625      5.06490        -0.000240      0.003821      0.001262
      2.62230     -0.16065      3.74852         0.002617     -0.000627     -0.000198
      4.15621      4.19554      0.80675        -0.003378      0.000740      0.001604
      3.78865      1.27907      7.55408        -0.000689     -0.001213      0.001690
      2.65013      3.68082      7.07781         0.003144     -0.009100     -0.003187
      1.42138      1.67454      5.98546         0.001032      0.000561      0.002929
      2.98214      6.43750      0.59488         0.004057     -0.003618     -0.004139
      0.24434      3.51880      8.15822        -0.000803      0.001167     -0.000060
      4.92801     -0.57200      5.29331        -0.000337     -0.001952     -0.002460
      2.94701      5.95830      3.10628         0.004639     -0.004269      0.005096
      5.01596     -0.00616      2.70005        -0.004689      0.004762      0.005842
      0.59689      6.38588      1.52245        -0.001748     -0.000116     -0.002608
 -----------------------------------------------------------------------------------
    total drift:                               -0.008937      0.029551      0.001174
```

Strain 5 reversed is ε₅ = −1.5%.

```
point 1
DAV:  33    -0.728016974136E+03   -0.30882E-06   -0.61841E-06 10752   0.169E-02
   1 F= -.72801697E+03 E0= -.72801697E+03  d E =-.251078E-60  mag=    -4.0000
  in kB      -8.06019    -6.31836   -14.98757     0.90996    -2.42005    27.68694
  largest force 532.5 meV/Å
point 2
DAV:  16    -0.728058173837E+03   -0.25265E-05   -0.22698E-05 16832   0.247E-02
   1 F= -.72805817E+03 E0= -.72805817E+03  d E =-.125238E-38  mag=    -4.0000
  in kB     -13.32379   -10.63878   -11.20269     2.74043     0.04837     8.66804
  largest force 165.9 meV/Å
point 3
DAV:  12    -0.728063635693E+03    0.25710E-05   -0.11560E-05 12696   0.250E-02
   1 F= -.72806364E+03 E0= -.72806364E+03  d E =-.357858E-35  mag=    -4.0000
  in kB     -13.15245    -9.53668   -12.42035     2.42460     0.10014    11.44978
  largest force 56.7 meV/Å
point 4
DAV:  11    -0.728064411747E+03    0.20172E-06   -0.54252E-06 10232   0.192E-02
   1 F= -.72806441E+03 E0= -.72806441E+03  d E =-.130233E-27  mag=    -4.0000
  in kB     -12.90228    -9.54748   -12.46821     2.34296    -0.01892    12.16736
  largest force 26.9 meV/Å
point 5
DAV:  14    -0.728064494542E+03   -0.13231E-06   -0.74907E-07  7680   0.949E-03
   1 F= -.72806449E+03 E0= -.72806449E+03  d E =-.873023E-21  mag=    -4.0000
  in kB     -12.90329    -9.64775   -12.34177     2.34282    -0.03308    11.91332
  largest force 28.1 meV/Å
point 6
DAV:  14    -0.728064536323E+03   -0.87821E-07   -0.88914E-07  7200   0.936E-03
   1 F= -.72806454E+03 E0= -.72806454E+03  d E =-.202328E-14  mag=    -4.0000
  in kB     -12.90028    -9.56088   -12.39374     2.40097    -0.03796    11.88990
  largest force 10.3 meV/Å
point 7
DAV:  14    -0.728064573264E+03   -0.23271E-06   -0.82474E-07  7200   0.954E-03
   1 F= -.72806457E+03 E0= -.72806457E+03  d E =-.113110E-68  mag=    -4.0000
  in kB     -12.95906    -9.61364   -12.40058     2.37195     0.00416    11.85528
  largest force 8.9 meV/Å
point 8
DAV:  31    -0.728064654295E+03    0.20169E-05   -0.15318E-05 12088   0.213E-02
   1 F= -.72806465E+03 E0= -.72806465E+03  d E =-.425035E-44  mag=    -3.9999
  in kB     -12.92818    -9.60273   -12.40098     2.37170     0.01621    11.85035
  largest force 8.2 meV/Å
point 9
DAV:  14    -0.728064594097E+03    0.67594E-06   -0.90391E-07  9136   0.950E-03
   1 F= -.72806459E+03 E0= -.72806459E+03  d E =-.339620E-26  mag=    -4.0000
  in kB     -12.93386    -9.62119   -12.42717     2.38502    -0.03079    11.92180
  largest force 12.1 meV/Å
point 10
DAV:  14    -0.728064587931E+03    0.22561E-06   -0.54703E-07  7968   0.695E-03
   1 F= -.72806459E+03 E0= -.72806459E+03  d E =-.522915E-17  mag=    -4.0000
  in kB     -12.95780    -9.64707   -12.41622     2.37978     0.00264    11.85617
  largest force 4.2 meV/Å
point 11
DAV:  14    -0.728064586681E+03    0.75335E-07   -0.11890E-07  7680   0.391E-03
   1 F= -.72806459E+03 E0= -.72806459E+03  d E =-.782537E-12  mag=    -4.0000
  in kB     -12.95366    -9.64244   -12.41013     2.37976     0.00276    11.85595
  largest force 3.0 meV/Å
```

The last point's cell, positions and forces are:

```
  volume of cell :      641.37
      direct lattice vectors                 reciprocal lattice vectors
     8.590946100  0.005899000 -0.073530700     0.116606388  0.044452416  0.027490784
    -3.192428900  8.361082100  0.021363700     0.000040539  0.119580608  0.014329742
    -1.699870500 -1.070976100  8.942023400     0.000958763  0.000079840  0.112023335

 POSITION                                       TOTAL-FORCE (eV/Angst)
 -----------------------------------------------------------------------------------
      3.93473      3.13746      8.28828         0.000442     -0.001198      0.000233
      5.21533      1.21338      6.15077        -0.000886     -0.001325      0.000596
      2.50146      5.69677      7.78726        -0.001779      0.000544     -0.000674
      1.53082     -0.34596      5.50422         0.000210     -0.000610     -0.000386
     -1.14032      5.70265      6.06398         0.000004     -0.000208     -0.000330
      0.21765      1.48617      7.76418        -0.000138      0.000669      0.001089
     -1.81888      3.62965      4.47835        -0.000164      0.000561      0.000015
      6.02965      3.96228      2.07148        -0.000970      0.000555     -0.000638
      5.87005      1.30626      8.70018         0.000141      0.000936     -0.000305
      4.22331      2.28783      0.19757         0.000913      0.000210     -0.000694
      3.93402      3.67895      5.56076         0.000948     -0.000680      0.000814
      3.56719     -0.76810      6.86276         0.000145      0.000527      0.000748
      2.06867      1.78733      4.06428         0.001502     -0.000467     -0.000517
      0.77337      3.65728      6.16475         0.000132      0.001097      0.000713
     -1.94324      7.33304      7.87391        -0.000675      0.000508      0.001115
     -2.58052      7.94994      2.91810         0.000420     -0.000207      0.000677
     -0.55774      1.18449      5.34652        -0.000061     -0.000171     -0.000749
     -1.17416      1.92356      2.70890         0.000688     -0.000212     -0.002180
      3.18076      7.80796      3.86527        -0.000527      0.000225     -0.001107
      4.46337      5.96208      1.70974        -0.000454      0.000748     -0.000544
      5.05334      2.03228      3.35958         0.000462     -0.000594     -0.000420
      0.79406      4.37099      1.00591        -0.000235     -0.000153     -0.000044
      1.35863      2.03762      1.50369         0.000726     -0.000478     -0.000847
     -0.53456      6.16907      3.30365         0.000224     -0.000458     -0.000036
     -2.73031      8.30919      0.10967        -0.001426     -0.000231      0.001357
      6.77678     -0.72318      6.57638         0.001316      0.000213     -0.000060
      5.13762      5.94137      4.32197        -0.000653     -0.000209     -0.000176
      1.68964      5.89073      4.66647         0.000085      0.000426     -0.000789
      6.27600      0.03021      1.04939        -0.000697      0.000421     -0.000125
      2.85926      3.93740      2.36351         0.000365      0.001047     -0.001106
     -0.39094      5.45166      8.54942        -0.000407      0.000003     -0.000081
      3.20830      0.02467      1.69688         0.000631     -0.000093     -0.000178
      0.58278      3.64982      3.33639         0.000688      0.000618      0.000059
     -1.90408      3.30453      7.27607        -0.000218     -0.000009      0.000029
     -1.30500      5.91856      0.90460         0.000403     -0.000804      0.000322
     -3.69472      5.58213      7.27690        -0.000492     -0.001370      0.000262
     -1.07377      7.10515      6.68282        -0.000384      0.000219     -0.000163
      6.33998      2.87098      3.12535        -0.000157     -0.000240      0.000018
      1.41870      3.43729      2.13137         0.000177      0.000152      0.000358
      3.81478      6.52712      7.65073        -0.000327      0.000214     -0.000391
     -1.61476      1.31558      7.00134         0.000530     -0.000003     -0.000089
     -2.36929      6.01288      2.58741        -0.000364      0.000051     -0.000027
     -2.94824      4.61421      5.80511        -0.000560      0.000153      0.000327
      0.05686      4.85738      4.68383         0.000377     -0.000323      0.000326
     -0.40440     -0.47446      4.49237        -0.000322     -0.000092      0.001116
      7.86754      1.03037      1.06090        -0.001308      0.000763     -0.000903
      2.62984      1.29961      0.24507         0.000366      0.000368     -0.000390
     -2.85521      3.24317      8.92714         0.000568      0.000422     -0.000460
      3.72532      1.75173      5.01456        -0.000275      0.000501      0.000305
      2.55809     -0.14332      3.68229         0.000603     -0.001454      0.000256
      4.14316      4.18443      0.75142        -0.000546      0.001955      0.001153
      3.67545      1.26774      7.51188        -0.001966      0.001040      0.000843
      2.53446      3.68436      7.04421         0.000150     -0.001321     -0.000224
      1.32191      1.67590      5.95297         0.002620     -0.000652      0.001286
      2.96548      6.44439      0.55929         0.000491     -0.000056     -0.002002
      0.11759      3.52455      8.14136        -0.000398      0.000063      0.000400
      4.85119     -0.57674      5.22020         0.000390     -0.001533     -0.000171
      2.91113      5.95299      3.07361         0.001028      0.000464      0.000508
      4.96600      0.01032      2.61513        -0.000792     -0.000661      0.002268
      0.56905      6.39526      1.49439        -0.000569      0.000135     -0.000384
 -----------------------------------------------------------------------------------
    total drift:                                0.004764      0.015622      0.008785
```

Strain 6 is ε₆ = 1.5%.

```
point 1
DAV:  34    -0.728039823489E+03    0.25328E-05   -0.47762E-06 10448   0.184E-02
   1 F= -.72803982E+03 E0= -.72803982E+03  d E =-.206471E-38  mag=    -4.0000
  in kB      -9.02412    -6.24003    -5.55143   -20.15623    -0.77794    -0.83556
  largest force 565.5 meV/Å
point 2
DAV:  14    -0.728064693930E+03   -0.11963E-05   -0.11543E-05 12672   0.223E-02
   1 F= -.72806469E+03 E0= -.72806469E+03  d E =-.147533E-18  mag=    -4.0000
  in kB      -8.50383    -7.75771    -6.43826   -10.90841     0.31540    -2.60627
  largest force 62.0 meV/Å
point 3
DAV:   8    -0.728065323094E+03   -0.12296E-05   -0.19532E-05 14936   0.247E-02
   1 F= -.72806532E+03 E0= -.72806532E+03  d E =-.142275E-14  mag=    -4.0000
  in kB      -8.26546    -7.73273    -6.16612   -11.40504     0.11971    -2.12139
  largest force 45.6 meV/Å
point 4
DAV:   8    -0.728065434286E+03   -0.30361E-06   -0.11415E-05 13280   0.190E-02
   1 F= -.72806543E+03 E0= -.72806543E+03  d E =-.144317E-11  mag=    -4.0000
  in kB      -8.21963    -7.49969    -6.15219   -11.72558     0.12432    -2.05752
  largest force 24.0 meV/Å
point 5
DAV:  14    -0.728065506464E+03   -0.72352E-07   -0.70128E-07  7680   0.814E-03
   1 F= -.72806551E+03 E0= -.72806551E+03  d E =-.673553E-63  mag=    -4.0000
  in kB      -8.29564    -7.54955    -6.17818   -11.65643     0.12656    -2.17563
  largest force 10.7 meV/Å
point 6
DAV:  14    -0.728065522414E+03   -0.49899E-07   -0.50317E-07  7416   0.657E-03
   1 F= -.72806552E+03 E0= -.72806552E+03  d E =-.108850E-16  mag=    -4.0000
  in kB      -8.24090    -7.53174    -6.16952   -11.60341     0.11884    -2.11233
  largest force 8.8 meV/Å
point 7
DAV:  14    -0.728065533852E+03   -0.49724E-07   -0.51490E-07  7200   0.736E-03
   1 F= -.72806553E+03 E0= -.72806553E+03  d E =-.128057E-14  mag=    -4.0000
  in kB      -8.27790    -7.58811    -6.18581   -11.59477     0.14176    -2.16130
  largest force 4.4 meV/Å
point 8
DAV:  14    -0.728065533918E+03   -0.33062E-07   -0.38696E-07  7200   0.624E-03
   1 F= -.72806553E+03 E0= -.72806553E+03  d E =-.298566E-13  mag=    -4.0000
  in kB      -8.29192    -7.59492    -6.19375   -11.58455     0.11434    -2.14861
  largest force 6.2 meV/Å
point 9
DAV:  14    -0.728065535988E+03   -0.64858E-07   -0.32821E-07  7200   0.564E-03
   1 F= -.72806554E+03 E0= -.72806554E+03  d E =-.294131E-12  mag=    -4.0000
  in kB      -8.28233    -7.58593    -6.17926   -11.60189     0.13591    -2.17180
  largest force 4.3 meV/Å
point 10
DAV:  31    -0.728065604080E+03    0.12026E-05   -0.16856E-05 12048   0.185E-02
   1 F= -.72806560E+03 E0= -.72806560E+03  d E =-.778580E-56  mag=    -4.0001
  in kB      -8.31412    -7.62182    -6.21753   -11.59732     0.14976    -2.18653
  largest force 3.1 meV/Å
point 11
DAV:  14    -0.728065582292E+03   -0.21755E-06   -0.11887E-06  9120   0.106E-02
   1 F= -.72806558E+03 E0= -.72806558E+03  d E =-.103778E-31  mag=    -4.0000
  in kB      -8.31219    -7.61814    -6.21344   -11.60156     0.14075    -2.17581
  largest force 2.2 meV/Å
```

The last point's cell, positions and forces are:

```
  volume of cell :      641.37
      direct lattice vectors                 reciprocal lattice vectors
     8.590922100  0.070330600 -0.009099100     0.116073343  0.043581865  0.026616236
    -3.129740100  8.337138700 -0.002579700    -0.000963843  0.119587837  0.014329437
    -1.640929500 -1.083222800  8.929776700     0.000117996  0.000078956  0.112016144

 POSITION                                       TOTAL-FORCE (eV/Angst)
 -----------------------------------------------------------------------------------
      4.02555      3.17095      8.30223        -0.000073      0.000270      0.000261
      5.28279      1.25186      6.17680         0.000071     -0.000068     -0.000102
      2.59169      5.72237      7.78121        -0.000286     -0.000000     -0.000114
      1.56845     -0.33514      5.53124        -0.000329      0.000565     -0.000310
     -1.05310      5.69157      6.06981         0.000119      0.000473      0.000201
      0.28576      1.49465      7.76833         0.000177     -0.000362     -0.000465
     -1.76893      3.59933      4.45319         0.000045     -0.000433     -0.000275
      6.08334      4.00268      2.10701        -0.000398     -0.000215     -0.000134
      5.94254      1.36854      8.73835         0.000753      0.000543     -0.000483
      4.24859      2.32427      0.23095        -0.000718     -0.000325      0.000223
      4.01668      3.70756      5.58051        -0.000237     -0.000196     -0.000241
      3.59624     -0.74462      6.89823        -0.000420     -0.000151     -0.000148
      2.12712      1.80787      4.08217        -0.000561     -0.000007      0.000220
      0.85974      3.67181      6.17108         0.000186     -0.000149     -0.000055
     -1.85700      7.31640      7.87452         0.000026      0.000116      0.000259
     -2.47562      7.92146      2.92390         0.000636      0.000283      0.000140
     -0.49856      1.19167      5.34122         0.000471      0.000228      0.000265
     -1.12647      1.89507      2.69070         0.000723     -0.000181      0.000250
      3.27404      7.82896      3.88206         0.000264      0.000131      0.000148
      4.52514      6.00367      1.73350        -0.000141     -0.000235     -0.000128
      5.09673      2.07126      3.38348         0.000118     -0.000075     -0.000039
      0.83641      4.37737      1.01697         0.000027     -0.000022      0.000161
      1.40913      2.04865      1.51610         0.000612     -0.000285      0.000317
     -0.46969      6.15984      3.30798         0.000463      0.000261     -0.000026
     -2.71575      8.26409      0.09855        -0.000186     -0.000098      0.000792
      6.84482     -0.67400      6.62564         0.000929      0.000570     -0.000264
      5.22212      5.98069      4.37438        -0.000130      0.000204     -0.000042
      1.75826      5.90276      4.68055        -0.000321      0.000011      0.000045
      6.24829      0.08409      1.06978        -0.000077     -0.000495      0.000066
      2.89706      3.96391      2.38696         0.000083     -0.000152      0.000211
     -0.28014      5.45706      8.55044         0.000325      0.000121      0.000186
      3.23357      0.05231      1.73037         0.000067     -0.000206      0.000112
      0.62074      3.64242      3.34230         0.000717     -0.000261     -0.000291
     -1.81189      3.29284      7.26078         0.000462     -0.000287     -0.000219
     -1.24711      5.92253      0.90141         0.000613      0.000154      0.000154
     -3.59128      5.53536      7.27017         0.000291     -0.000521      0.000521
     -0.97851      7.09417      6.68611         0.000335      0.000037     -0.000005
      6.38575      2.91264      3.16558        -0.000285      0.000045      0.000156
      1.46325      3.44548      2.13938         0.000217      0.000066     -0.000134
      3.91242      6.55024      7.68113        -0.000313      0.000396      0.000127
     -1.54742      1.30868      6.98809         0.000633     -0.000520      0.000242
     -2.30528      5.99535      2.57921        -0.000418      0.000391     -0.000099
     -2.86829      4.58511      5.78309         0.000271     -0.000356      0.000377
      0.13394      4.85977      4.68883        -0.000659     -0.000119     -0.000125
     -0.38063     -0.47838      4.50630         0.000184     -0.000944      0.000976
      7.82449      1.09170      1.08453        -0.000141     -0.000078     -0.000274
      2.66666      1.33274      0.27302         0.000358      0.000365     -0.000525
     -2.77233      3.24334      8.90404         0.000235     -0.000184     -0.000037
      3.78190      1.77487      5.03638         0.000812     -0.000357      0.002063
      2.58660     -0.12681      3.71271        -0.000716      0.000344     -0.000660
      4.18678      4.21993      0.78373        -0.000506      0.000665     -0.001243
      3.74371      1.30010      7.53074         0.000188     -0.001036     -0.000124
      2.61912      3.70344      7.05566        -0.000953      0.000678     -0.000315
      1.38191      1.68855      5.96685        -0.000328     -0.000614     -0.000145
      3.01661      6.46523      0.57278        -0.000622      0.001281     -0.000419
      0.20996      3.53077      8.14578         0.000643      0.000768     -0.000340
      4.88559     -0.54153      5.26110        -0.000933     -0.001236     -0.000003
      2.97190      5.97719      3.08853        -0.000443      0.000021     -0.001229
      4.98454      0.04155      2.65876        -0.001073     -0.000280      0.000379
      0.62766      6.39980      1.50640        -0.000788      0.001458      0.000157
 -----------------------------------------------------------------------------------
    total drift:                                0.003561      0.035332      0.010694
```

Strain 6 reversed is ε₆ = −1.5%.

```
point 1
DAV:  36    -0.728039364003E+03    0.18269E-05   -0.26559E-06 10072   0.154E-02
   1 F= -.72803936E+03 E0= -.72803936E+03  d E =-.365716E-36  mag=    -4.0000
  in kB      -6.12709    -8.66221    -9.98651    20.25940     0.72252     1.07475
  largest force 555.4 meV/Å
point 2
DAV:  13    -0.728064850162E+03    0.10265E-05   -0.15969E-05 13168   0.327E-02
   1 F= -.72806485E+03 E0= -.72806485E+03  d E =-.241986E-22  mag=    -4.0000
  in kB      -6.74007    -7.30938    -9.19083    10.73810    -0.50614     3.02255
  largest force 84.2 meV/Å
point 3
DAV:   9    -0.728065693443E+03    0.14300E-05   -0.82965E-06 11184   0.220E-02
   1 F= -.72806569E+03 E0= -.72806569E+03  d E =-.119323E-16  mag=    -4.0000
  in kB      -7.07287    -7.27839    -8.77473    11.16481    -0.45557     2.45447
  largest force 54.0 meV/Å
point 4
DAV:   8    -0.728065824017E+03   -0.38286E-07   -0.12038E-05 13416   0.210E-02
   1 F= -.72806582E+03 E0= -.72806582E+03  d E =-.206652E-12  mag=    -4.0000
  in kB      -7.32464    -7.68666    -9.04613    11.42649    -0.39392     2.40874
  largest force 48.5 meV/Å
point 5
DAV:  14    -0.728065689590E+03   -0.77115E-06   -0.67565E-06  9240   0.151E-02
   1 F= -.72806569E+03 E0= -.72806569E+03  d E =-.445357E-19  mag=    -4.0000
  in kB      -7.07311    -7.55819    -8.79343    11.37532    -0.44358     2.66378
  largest force 35.7 meV/Å
point 6
DAV:  14    -0.728065937082E+03   -0.14444E-06   -0.13126E-06  7336   0.116E-02
   1 F= -.72806594E+03 E0= -.72806594E+03  d E =-.369595E-16  mag=    -4.0000
  in kB      -7.12617    -7.48728    -8.95836    11.25990    -0.43171     2.63333
  largest force 19.3 meV/Å
point 7
DAV:  14    -0.728065936429E+03   -0.11473E-06   -0.89193E-07  7200   0.902E-03
   1 F= -.72806594E+03 E0= -.72806594E+03  d E =-.654657E-14  mag=    -4.0000
  in kB      -7.19781    -7.55806    -8.87732    11.32287    -0.42414     2.49533
  largest force 13.7 meV/Å
point 8
DAV:  14    -0.728065954742E+03   -0.76820E-07   -0.74615E-07  7200   0.822E-03
   1 F= -.72806595E+03 E0= -.72806595E+03  d E =-.937173E-12  mag=    -4.0000
  in kB      -7.12645    -7.45815    -8.87679    11.28274    -0.43967     2.60537
  largest force 7.5 meV/Å
point 9
DAV:  14    -0.728065960935E+03   -0.62122E-07   -0.59310E-07  7200   0.729E-03
   1 F= -.72806596E+03 E0= -.72806596E+03  d E =-.118752E-10  mag=    -4.0000
  in kB      -7.18899    -7.55717    -8.94584    11.27667    -0.41541     2.55978
  largest force 5.9 meV/Å
point 10
DAV:  14    -0.728065961819E+03   -0.14727E-07   -0.11178E-07  7200   0.366E-03
   1 F= -.72806596E+03 E0= -.72806596E+03  d E =-.179315E-63  mag=    -4.0000
  in kB      -7.18347    -7.54877    -8.93633    11.27583    -0.41424     2.56026
  largest force 4.6 meV/Å
```

The last point's cell, positions and forces are:

```
  volume of cell :      641.37
      direct lattice vectors                 reciprocal lattice vectors
     8.590833700 -0.058532600 -0.009099100     0.116740165  0.045327966  0.026616236
    -3.255156300  8.385025500 -0.002579700     0.000829968  0.119586832  0.014329438
    -1.624864900 -1.058729400  8.929776700     0.000119194  0.000080735  0.112016144

 POSITION                                       TOTAL-FORCE (eV/Angst)
 -----------------------------------------------------------------------------------
      3.97934      3.12048      8.30156        -0.000378     -0.000267      0.000554
      5.26326      1.18787      6.17445         0.000437      0.001162     -0.001146
      2.51090      5.68317      7.79215        -0.000797     -0.000561     -0.000745
      1.56416     -0.36660      5.54642         0.000051      0.000005      0.000308
     -1.14290      5.70920      6.06509         0.000291     -0.000150     -0.000225
      0.25348      1.47078      7.77186         0.000495     -0.000112     -0.000252
     -1.83078      3.64071      4.45426        -0.000938     -0.000275     -0.000195
      6.01755      3.92448      2.10674        -0.001504      0.000032      0.000356
      5.90605      1.27908      8.72443        -0.000034      0.000586     -0.000606
      4.18625      2.26296      0.22801         0.001434      0.000969     -0.000366
      3.94847      3.64632      5.57593         0.000290     -0.001559      0.001895
      3.61989     -0.78619      6.89046        -0.000182      0.000185      0.001135
      2.11154      1.75536      4.08357         0.000064     -0.000890     -0.000984
      0.80553      3.64454      6.17980        -0.000225      0.000002      0.000973
     -1.92868      7.32069      7.89843        -0.000057      0.000272     -0.000454
     -2.58204      7.95645      2.92304         0.000654      0.000226     -0.000039
     -0.50593      1.20009      5.32902         0.000666     -0.000135     -0.000180
     -1.17926      1.95073      2.67505        -0.000400      0.000585     -0.000381
      3.16425      7.79073      3.87500         0.000250     -0.000976      0.000722
      4.44135      5.93898      1.73171        -0.000030      0.000228     -0.000474
      5.04977      1.98762      3.37769        -0.000593     -0.000577     -0.001038
      0.75370      4.35100      1.03931         0.000734     -0.000406      0.000021
      1.33228      2.01667      1.52232         0.000655     -0.000385     -0.000185
     -0.56275      6.15129      3.31338        -0.000117     -0.000375     -0.000323
     -2.80186      8.34765      0.07676        -0.000744     -0.000282      0.000200
      6.84755     -0.76158      6.61438        -0.001742      0.000462      0.000316
      5.11683      5.89846      4.36333         0.000019     -0.000093      0.000391
      1.67089      5.88293      4.68430         0.001109      0.000111      0.000566
      6.28503     -0.01865      1.08074        -0.001340     -0.000092     -0.000039
      2.83631      3.91737      2.38020        -0.000108      0.000532      0.000836
     -0.34394      5.44239      8.55482        -0.000874     -0.000069      0.000293
      3.23776     -0.01009      1.73853         0.000031     -0.000685      0.000205
      0.58905      3.61436      3.38022        -0.000066     -0.000597     -0.000650
     -1.85477      3.32643      7.26108        -0.000448      0.000042     -0.000606
     -1.32750      5.94306      0.88971        -0.000402     -0.000161     -0.000290
     -3.68760      5.62918      7.23582        -0.000483      0.001200     -0.000528
     -1.08254      7.10916      6.68892        -0.000471     -0.000113      0.000702
      6.33369      2.83191      3.15616         0.000101     -0.000477     -0.000665
      1.39571      3.41722      2.15381        -0.000341      0.000081      0.000062
      3.82258      6.51354      7.66566         0.000377      0.000405     -0.000386
     -1.57095      1.34229      6.97784        -0.000004      0.000535     -0.000204
     -2.39562      6.03070      2.57371        -0.000187     -0.000379      0.000099
     -2.94917      4.64533      5.77104        -0.000191      0.000107     -0.000415
      0.05114      4.84420      4.69929        -0.000251     -0.000176      0.000177
     -0.36922     -0.47572      4.50114        -0.000431      0.000343     -0.000547
      7.84906      1.00606      1.08306        -0.001153      0.001339     -0.000974
      2.60371      1.25936      0.28146         0.000612     -0.000627      0.000214
     -2.81917      3.28161      8.89952        -0.000081      0.000041     -0.000226
      3.76108      1.71242      5.04349         0.002719     -0.001249     -0.003491
      2.59558     -0.17897      3.71979         0.000712     -0.001104     -0.000224
      4.11199      4.15959      0.77499         0.001413      0.000853      0.001410
      3.71919      1.24697      7.53521         0.000227      0.003602     -0.001974
      2.56560      3.66128      7.06525        -0.000240     -0.002675      0.002826
      1.36179      1.66045      5.97192         0.001813      0.000048      0.002064
      2.93219      6.41597      0.58231        -0.002989      0.001984      0.000307
      0.15326      3.51249      8.15409         0.000513     -0.001386     -0.000136
      4.89417     -0.60629      5.25279         0.002524     -0.000185      0.002470
      2.88733      5.93366      3.09220         0.000569     -0.000327      0.000228
      4.99735     -0.03659      2.65709         0.000074      0.001655      0.000321
      0.53967      6.38132      1.51128        -0.001030     -0.000251     -0.000701
 -----------------------------------------------------------------------------------
    total drift:                               -0.012140      0.016259      0.005723
```

### From the stresses to their changes

With a finite basis, VASP's normal stresses carry an offset, which its energies don't, and which falls as one over the volume. It can be read from any strain that changes the volume, provided that both its cells settled and stayed in the same state. Between the two signs, Simpson's rule gives the work per volume as (σ₊ + 4σ₀ + σ₋)·ε/3, and the excess of that over the rise in energy per volume, divided by the change in relative volume, is the offset.

| strain | work (MPa) | rise in energy (MPa) | change in relative volume | offset (GPa) |
| --- | --- | --- | --- | --- |
| 1 | 15.10 | -1.67 | 0.020 | 0.838 |
| 2 | 15.08 | -1.32 | 0.020 | 0.820 |
| 3 | 15.34 | -1.55 | 0.020 | 0.845 |

Their median, 0.838 GPa, times the unstrained volume over the cell's own, is taken off every normal stress from here on. The values span 0.024 GPa. That leaves the unstrained cell with a stress of -0.050 -0.055 -0.048 0.005 -0.005 -0.002 GPa.

Strain 1. Less the offset, the relaxed stress is 2.571 0.842 0.914 0.234 -0.361 0.021 GPa, and the opposite strain's -2.872 -1.056 -1.086 -0.216 0.341 -0.059. Half their difference is 2.722 0.949 1.000 0.225 -0.351 0.040 GPa. From the first points, with the atoms clamped, it is 4.558 1.214 1.674 0.083 -0.074 0.098 GPa. The atoms relaxed away from where the strain put them. Taking half the difference between the two signs, the root mean square and the largest shift of each element are, in mÅ: O 13.5 and 22.4; P 5.5 and 7.7; Cr 5.1 and 6.8; Ga 16.7 and 23.6; Ru 6.2 and 8.8.

Strain 2. Less the offset, the relaxed stress is 0.850 2.647 1.032 0.602 -0.129 -0.001 GPa, and the opposite strain's -1.053 -2.934 -1.244 -0.594 0.128 -0.009. Half their difference is 0.951 2.791 1.138 0.598 -0.128 0.004 GPa. From the first points, with the atoms clamped, it is 1.213 4.836 1.283 0.759 0.088 -0.079 GPa. The atoms relaxed away from where the strain put them. Taking half the difference between the two signs, the root mean square and the largest shift of each element are, in mÅ: O 16.1 and 30.3; P 8.7 and 11.5; Cr 7.6 and 11.1; Ga 22.5 and 39.2; Ru 6.0 and 9.5.

Strain 3. Less the offset, the relaxed stress is 0.933 1.075 2.492 0.512 -0.295 -0.078 GPa, and the opposite strain's -1.082 -1.211 -2.727 -0.518 0.307 0.109. Half their difference is 1.007 1.143 2.610 0.515 -0.301 -0.094 GPa. From the first points, with the atoms clamped, it is 1.672 1.283 4.420 0.212 -0.527 -0.146 GPa. The atoms relaxed away from where the strain put them. Taking half the difference between the two signs, the root mean square and the largest shift of each element are, in mÅ: O 14.2 and 28.4; P 9.9 and 12.9; Cr 7.7 and 11.0; Ga 17.3 and 21.8; Ru 7.0 and 9.5.

Strain 4. Less the offset, the relaxed stress is 0.276 0.817 0.733 1.330 -0.006 -0.039 GPa, and the opposite strain's -0.399 -0.959 -0.820 -1.325 0.024 0.018. Half their difference is 0.337 0.888 0.776 1.328 -0.015 -0.028 GPa. From the first points, with the atoms clamped, it is 0.127 1.138 0.321 2.294 -0.238 0.075 GPa. The atoms relaxed away from where the strain put them. Taking half the difference between the two signs, the root mean square and the largest shift of each element are, in mÅ: O 11.7 and 32.9; P 8.6 and 11.0; Cr 8.8 and 14.3; Ga 26.6 and 49.2; Ru 6.3 and 10.4.

Strain 5. Less the offset, the relaxed stress is -0.589 -0.258 -0.512 -0.026 1.180 0.235 GPa, and the opposite strain's 0.457 0.126 0.403 0.000 -1.186 -0.238. Half their difference is -0.523 -0.192 -0.457 -0.013 1.183 0.237 GPa. From the first points, with the atoms clamped, it is -0.112 0.130 -0.792 -0.238 2.781 0.096 GPa. The atoms relaxed away from where the strain put them. Taking half the difference between the two signs, the root mean square and the largest shift of each element are, in mÅ: O 19.1 and 35.3; P 11.6 and 14.5; Cr 9.3 and 11.5; Ga 28.1 and 49.7; Ru 9.4 and 16.7.

Strain 6. Less the offset, the relaxed stress is -0.007 -0.076 -0.217 -0.014 0.218 1.160 GPa, and the opposite strain's -0.120 -0.083 0.056 0.041 -0.256 -1.128. Half their difference is 0.056 0.003 -0.136 -0.028 0.237 1.144 GPa. From the first points, with the atoms clamped, it is 0.145 -0.121 -0.222 0.075 0.096 2.021 GPa. The atoms relaxed away from where the strain put them. Taking half the difference between the two signs, the root mean square and the largest shift of each element are, in mÅ: O 13.7 and 30.5; P 10.2 and 13.8; Cr 8.7 and 11.8; Ga 19.1 and 27.9; Ru 6.5 and 9.0.

### Checks

The energies give a second estimate of each strain's stiffness, ε·Cε/|ε|², which owes nothing to the stresses. It can be much noisier, since the number of plane waves changes in steps with the cell, and so is only a check against gross errors. The sag is the work done on a cell, by the trapezoid rule, less its rise in energy, as a mean over the two signs. It is near zero if the response is linear, and large if the atoms or electrons fell into another state.

| strain | stiffness from the stresses (GPa) | from the energies (GPa) | mean sag (meV/atom) | largest shift of an atom (mÅ) | largest stress that the fit misses (GPa) |
| --- | --- | --- | --- | --- | --- |
| 1 | 272.2 | 280.1 | -0.026 | 28.1 | 0.004 |
| 2 | 279.1 | 287.0 | -0.026 | 41.3 | 0.004 |
| 3 | 261.0 | 268.6 | -0.026 | 28.6 | 0.004 |
| 4 | 88.5 | 90.7 | -0.017 | 51.7 | 0.003 |
| 5 | 78.9 | 81.5 | -0.019 | 53.7 | 0.002 |
| 6 | 76.3 | 79.0 | -0.021 | 31.9 | 0.001 |

To test the strain's size, strain 6 was repeated at half of it.

For ε₆ = 0.75%, the points were:

```
point 1
DAV:  32    -0.728085206387E+03    0.24863E-06   -0.10608E-05 11152   0.185E-02
   1 F= -.72808521E+03 E0= -.72808521E+03  d E =-.267725E-28  mag=    -4.0000
  in kB      -8.56321    -7.17057    -6.79836   -10.07998    -0.41555    -0.41390
  largest force 280.9 meV/Å
point 2
DAV:  13    -0.728091406110E+03    0.90722E-06   -0.56255E-06 10288   0.225E-02
   1 F= -.72809141E+03 E0= -.72809141E+03  d E =-.314895E-16  mag=    -4.0000
  in kB      -8.32453    -7.92971    -7.25275    -5.45287     0.14836    -1.29814
  largest force 31.9 meV/Å
point 3
DAV:   9    -0.728091487746E+03    0.23682E-05   -0.61272E-06 11280   0.214E-02
   1 F= -.72809149E+03 E0= -.72809149E+03  d E =-.220803E-13  mag=    -4.0000
  in kB      -8.03660    -7.82267    -7.08045    -5.91198     0.05169    -1.00932
  largest force 18.5 meV/Å
point 4
DAV:   7    -0.728091496292E+03   -0.24258E-06   -0.39349E-06  9736   0.201E-02
   1 F= -.72809150E+03 E0= -.72809150E+03  d E =-.789892E-12  mag=    -4.0000
  in kB      -8.12206    -7.72246    -7.11350    -5.93611     0.05272    -1.05356
  largest force 14.9 meV/Å
point 5
DAV:  14    -0.728091549592E+03   -0.17171E-08   -0.69889E-07  7680   0.879E-03
   1 F= -.72809155E+03 E0= -.72809155E+03  d E =-.875304E-63  mag=    -4.0000
  in kB      -8.19533    -7.71053    -7.11341    -5.83576     0.03450    -1.07283
  largest force 9.2 meV/Å
point 6
DAV:  14    -0.728091562828E+03   -0.85449E-07   -0.60464E-07  7608   0.714E-03
   1 F= -.72809156E+03 E0= -.72809156E+03  d E =-.159985E-19  mag=    -4.0000
  in kB      -8.16068    -7.80095    -7.09451    -5.80266     0.06927    -1.13016
  largest force 7.3 meV/Å
point 7
DAV:  14    -0.728091576927E+03   -0.17826E-07   -0.47304E-07  7200   0.642E-03
   1 F= -.72809158E+03 E0= -.72809158E+03  d E =-.297209E-18  mag=    -4.0000
  in kB      -8.11141    -7.78437    -7.12312    -5.79385     0.03932    -1.03440
  largest force 7.1 meV/Å
point 8
DAV:  14    -0.728091569723E+03   -0.64305E-07   -0.47681E-07  7200   0.641E-03
   1 F= -.72809157E+03 E0= -.72809157E+03  d E =-.511540E-17  mag=    -4.0000
  in kB      -8.14222    -7.80713    -7.12939    -5.77783     0.05000    -1.08682
  largest force 7.1 meV/Å
point 9
DAV:  14    -0.728091578822E+03   -0.71042E-07   -0.44167E-07  7200   0.631E-03
   1 F= -.72809158E+03 E0= -.72809158E+03  d E =-.531079E-16  mag=    -4.0000
  in kB      -8.15813    -7.81274    -7.10332    -5.77652     0.05719    -1.11965
  largest force 5.9 meV/Å
point 10
DAV:  35    -0.728091636746E+03    0.26625E-05   -0.35998E-06 10200   0.164E-02
   1 F= -.72809164E+03 E0= -.72809164E+03  d E =-.410189E-16  mag=    -4.0000
  in kB      -8.17040    -7.82752    -7.12575    -5.77285     0.06452    -1.12557
  largest force 2.6 meV/Å
point 11
DAV:  14    -0.728091632723E+03   -0.11935E-06   -0.58733E-07  8720   0.800E-03
   1 F= -.72809163E+03 E0= -.72809163E+03  d E =-.309063E-54  mag=    -4.0000
  in kB      -8.12605    -7.78540    -7.07804    -5.77417     0.06051    -1.12203
  largest force 4.0 meV/Å
```

For ε₆ = −0.75%, the points were:

```
point 1
DAV:  31    -0.728084919618E+03    0.10913E-05   -0.17480E-05 12328   0.211E-02
   1 F= -.72808492E+03 E0= -.72808492E+03  d E =-.111891E-54  mag=    -4.0000
  in kB      -7.09698    -8.37387    -9.00689    10.13524     0.33934     0.53767
  largest force 278.7 meV/Å
point 2
DAV:  11    -0.728091123809E+03    0.19997E-05   -0.52050E-06 10648   0.230E-02
   1 F= -.72809112E+03 E0= -.72809112E+03  d E =-.959510E-28  mag=    -4.0000
  in kB      -7.48643    -7.81434    -8.71033     5.42867    -0.25185     1.46683
  largest force 42.5 meV/Å
point 3
DAV:   9    -0.728090515581E+03    0.86965E-06   -0.18912E-05 14400   0.237E-02
   1 F= -.72809052E+03 E0= -.72809052E+03  d E =-.299922E-19  mag=    -4.0000
  in kB      -7.29119    -7.29699    -8.18882     5.52689    -0.30359     1.40478
  largest force 92.8 meV/Å
point 4
DAV:  10    -0.728091253314E+03    0.23660E-06   -0.13695E-05 13600   0.199E-02
   1 F= -.72809125E+03 E0= -.72809125E+03  d E =-.351886E-12  mag=    -4.0000
  in kB      -7.63475    -7.69384    -8.55312     5.83048    -0.19881     1.13828
  largest force 47.9 meV/Å
point 5
DAV:  14    -0.728091147278E+03   -0.83950E-07   -0.23917E-06  7800   0.128E-02
   1 F= -.72809115E+03 E0= -.72809115E+03  d E =-.150441E-18  mag=    -4.0000
  in kB      -7.51527    -7.63519    -8.36744     5.98651    -0.21226     1.22839
  largest force 30.4 meV/Å
point 6
DAV:  14    -0.728091344937E+03   -0.15573E-06   -0.12122E-06  7680   0.115E-02
   1 F= -.72809134E+03 E0= -.72809134E+03  d E =-.234078E-14  mag=    -4.0000
  in kB      -7.46664    -7.72525    -8.46941     5.71343    -0.23566     1.36320
  largest force 17.9 meV/Å
point 7
DAV:  14    -0.728091371869E+03   -0.23942E-06   -0.14198E-06  7232   0.111E-02
   1 F= -.72809137E+03 E0= -.72809137E+03  d E =-.510537E-12  mag=    -4.0000
  in kB      -7.50531    -7.67012    -8.51512     5.72598    -0.28909     1.37616
  largest force 12.9 meV/Å
point 8
DAV:  14    -0.728091386418E+03   -0.99069E-07   -0.91973E-07  7200   0.909E-03
   1 F= -.72809139E+03 E0= -.72809139E+03  d E =-.106270E-10  mag=    -4.0000
  in kB      -7.51595    -7.70781    -8.45267     5.78670    -0.23066     1.25947
  largest force 12.8 meV/Å
point 9
DAV:  14    -0.728091401941E+03   -0.33469E-07   -0.54835E-07  7200   0.692E-03
   1 F= -.72809140E+03 E0= -.72809140E+03  d E =-.370391E-63  mag=    -4.0000
  in kB      -7.53517    -7.70647    -8.51598     5.75056    -0.26282     1.35731
  largest force 8.2 meV/Å
point 10
DAV:  14    -0.728091400166E+03   -0.80923E-07   -0.56356E-07  7200   0.791E-03
   1 F= -.72809140E+03 E0= -.72809140E+03  d E =-.333242E-61  mag=    -4.0000
  in kB      -7.54160    -7.73428    -8.52305     5.75540    -0.23003     1.29649
  largest force 6.0 meV/Å
point 11
DAV:  14    -0.728091400313E+03   -0.53391E-07   -0.49195E-07  7200   0.638E-03
   1 F= -.72809140E+03 E0= -.72809140E+03  d E =-.735284E-60  mag=    -4.0000
  in kB      -7.50841    -7.70679    -8.47590     5.77110    -0.26619     1.31886
  largest force 7.1 meV/Å
point 12
DAV:  14    -0.728091404234E+03   -0.52372E-07   -0.39055E-07  7200   0.656E-03
   1 F= -.72809140E+03 E0= -.72809140E+03  d E =-.834741E-59  mag=    -4.0000
  in kB      -7.53118    -7.72592    -8.49415     5.77330    -0.24852     1.30023
  largest force 11.1 meV/Å
point 13
DAV:  14    -0.728091403204E+03   -0.43830E-07   -0.41866E-07  7200   0.631E-03
   1 F= -.72809140E+03 E0= -.72809140E+03  d E =-.396283E-58  mag=    -4.0000
  in kB      -7.53368    -7.71735    -8.51047     5.75949    -0.24335     1.31970
  largest force 6.6 meV/Å
point 14
DAV:  33    -0.728091470011E+03   -0.29794E-05   -0.80034E-06 10632   0.191E-02
   1 F= -.72809147E+03 E0= -.72809147E+03  d E =-.213424E-28  mag=    -4.0001
  in kB      -7.55485    -7.76151    -8.55094     5.75978    -0.21915     1.28817
  largest force 3.2 meV/Å
point 15
DAV:  14    -0.728091451172E+03   -0.71304E-08   -0.11212E-06  8928   0.117E-02
   1 F= -.72809145E+03 E0= -.72809145E+03  d E =-.373228E-14  mag=    -4.0000
  in kB      -7.55698    -7.75467    -8.54510     5.75632    -0.22606     1.29308
  largest force 3.2 meV/Å
```

Less the offset, the relaxed stress is -0.025 -0.060 -0.130 -0.006 0.112 0.577 GPa, and the opposite strain's -0.082 -0.063 0.016 0.023 -0.129 -0.576. Half their difference is 0.028 0.002 -0.073 -0.014 0.121 0.577 GPa. Doubled, that is 0.057 0.003 -0.147 -0.029 0.242 1.153 GPa, against the whole strain's 0.056 0.003 -0.136 -0.028 0.237 1.144. The difference has a part of 0.0035 GPa that is common to the three normal stresses, and at most 0.0092 GPa besides. The first is read as noise in the pressure, which any strain would have, and over a normal strain of 1% it is 0.35 GPa in a constant. The second holds noise as well as any curvature, and over the whole strain's smallest component, 1.5%, it is 0.61 GPa.

### The tensor

A least-squares fit of a tensor with the crystal's symmetry to all these stresses has 15 to spare. It leaves at most 0.44 GPa unexplained in a constant, and a standard deviation of 0.24 GPa. With the atoms relaxed it is, in GPa:

```
   272.2     95.0    100.4     22.5    -34.9      3.8
    95.0    279.1    114.0     59.4    -12.8      0.3
   100.4    114.0    261.0     51.7    -30.4     -9.2
    22.5     59.4     51.7     88.5     -0.9     -1.9
   -34.9    -12.8    -30.4     -0.9     78.9     15.8
     3.8      0.3     -9.2     -1.9     15.8     76.3
```

With the atoms clamped it is:

```
   455.8    121.3    167.3      8.4     -7.5      9.7
   121.3    483.6    128.3     75.9      8.7     -8.0
   167.3    128.3    442.0     21.3    -52.7    -14.7
     8.4     75.9     21.3    152.9    -15.9      5.0
    -7.5      8.7    -52.7    -15.9    185.4      6.4
     9.7     -8.0    -14.7      5.0      6.4    134.7
```

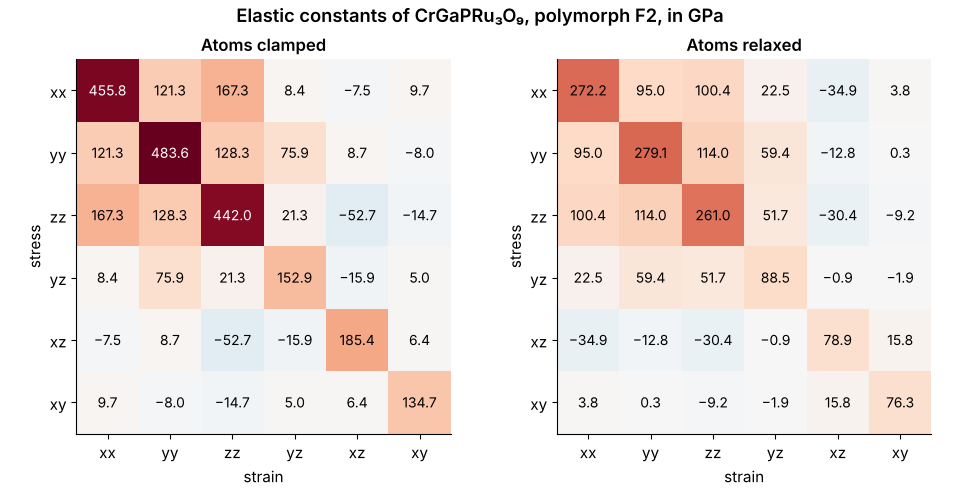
The elastic constants of polymorph F2 in GPa, with the atoms carried along by the strain (left) and after they relax (right). The atoms' own relaxation lowers the six diagonal constants by 40 to 57%.

The error bar of a constant is taken as the root of the summed squares of the fit's scatter and the change with the size of the strain, which is √(0.24² + 0.61²) = 0.66 GPa. A constant with an index of 1, 2 or 3 also has the noise in the pressure, which makes √(0.66² + 0.35²) = 0.74 GPa. It covers those alone, as far as the runs here test them. It leaves out the k-mesh, which wasn't tested, the cutoff, the Fourier grids, the limit on forces, the stress left in the unstrained cell, the functional's error and the effect of temperature.

A crystal is mechanically stable if every strain costs energy, which needs all six eigenvalues to be positive in Kelvin's form, where each shear's row and column is multiplied by √2. They are 111.1, 121.3, 145.4, 183.1, 214.8 and 523.8 GPa. It is mechanically stable, since the tensor's least eigenvalue is 111.1 GPa, for a strain in the proportions ε₁ = 0.18, ε₃ = 0.18, ε₄ = −0.43, ε₅ = 1, ε₆ = −0.75. This tests uniform strains only. The atoms relax within each strained cell's own size and symmetry, so an unstable vibration need not show.

In 1 of the 15 cells the relaxation stopped above the limit on forces, at up to 10 meV/Å.

### A polycrystal's moduli

The compliance is the tensor's inverse. In 1/TPa it is:

```
    4.69    -1.08    -1.22     0.25     1.58    -0.70
   -1.08     4.97    -1.33    -2.29    -0.18    -0.14
   -1.22    -1.33     5.43    -1.94     1.22     0.42
    0.25    -2.29    -1.94    13.90    -0.91     0.29
    1.58    -0.18     1.22    -0.91    14.40    -2.93
   -0.70    -0.14     0.42     0.29    -2.93    13.81
```

Voigt's bound gives every grain the same strain. With A = C₁₁ + C₂₂ + C₃₃ = 812.2, B = C₁₂ + C₁₃ + C₂₃ = 309.4 and D = C₄₄ + C₅₅ + C₆₆ = 243.6 GPa, the bulk modulus is (A + 2B)/9 = 159.0 GPa and the shear modulus (A − B + 3D)/15 = 82.2 GPa. Reuss's bound gives every grain the same stress. The same sums of the compliance are A′ = 15.09, B′ = -3.63 and D′ = 42.11 per TPa, so the bulk modulus is 1/(A′ + 2B′) = 127.8 GPa and the shear modulus 15/(4A′ − 4B′ + 3D′) = 74.5 GPa.

Hill's means of the two bounds are K = 143.4 GPa and G = 78.4 GPa. Young's modulus is then 9KG/(3K + G) = 198.9 GPa, and Poisson's ratio (3K − 2G)/(6K + 2G) = 0.269. The universal index of anisotropy comes from the ratios of the bounds, as 5 × 82.243/74.535 + 159.009/127.764 − 6 = 0.76, where an isotropic solid has 0.

Pugh's ratio K/G is 1.83. The larger it is, the more easily the crystal shears for its resistance to compression.

### How it depends on direction

Written with four indices, C_ijkl is the entry of Voigt's matrix, and S_ijkl is that of the compliance above, halved for each of its two pairs of indices that is a shear. Along a unit vector n, Young's modulus is 1/(S_ijkl n_i n_j n_k n_l), and the linear compressibility, by which a pressure shortens that direction, is S_ijkk n_i n_j. The shear modulus and Poisson's ratio also depend on a second direction at right angles, so the table has their ranges. The squares of the three sound speeds are the eigenvalues of C_ijkl n_j n_l over the density. The directions are those of the conventional cell.

| direction | Young's modulus (GPa) | linear compressibility (1/TPa) | shear modulus (GPa) | Poisson's ratio | sound speeds (km/s) |
| --- | --- | --- | --- | --- | --- |
| [1 0 0] | 213.2 | 2.39 | 58.6 to 89.6 | 0.21 to 0.28 | 3.06, 3.82, 6.69 |
| [0 1 0] | 188.6 | 2.69 | 68.5 to 74.3 | 0.21 to 0.28 | 3.34, 3.59, 6.83 |
| [0 0 1] | 182.8 | 2.84 | 65.9 to 75.4 | 0.18 to 0.30 | 3.28, 3.61, 6.66 |
| [1 1 0] | 198.8 | 2.32 | 67.3 to 98.9 | 0.22 to 0.32 | 3.28, 4.01, 6.65 |
| [1 −1 0] | 175.0 | 2.65 | 65.4 to 87.1 | 0.20 to 0.34 | 3.23, 3.84, 6.63 |
| [1 0 1] | 137.6 | 4.27 | 70.0 to 76.1 | 0.18 to 0.23 | 3.36, 3.57, 5.60 |
| [1 0 −1] | 235.7 | 1.49 | 64.2 to 92.6 | 0.22 to 0.43 | 3.21, 3.90, 7.21 |
| [0 1 1] | 292.0 | 0.41 | 71.4 to 105.8 | 0.37 to 0.51 | 3.40, 4.13, 7.99 |
| [0 1 −1] | 130.4 | 4.92 | 57.5 to 75.4 | 0.13 to 0.23 | 3.05, 3.51, 5.17 |
| [1 1 1] | 258.2 | 1.47 | 70.5 to 92.5 | 0.27 to 0.35 | 3.38, 3.87, 7.53 |
| [1 1 −1] | 152.7 | 3.29 | 68.3 to 88.0 | 0.20 to 0.30 | 3.35, 3.79, 5.92 |
| [1 −1 1] | 125.6 | 4.85 | 65.3 to 72.9 | 0.16 to 0.23 | 3.29, 3.42, 5.19 |
| [1 −1 −1] | 262.3 | 0.84 | 65.4 to 103.2 | 0.33 to 0.45 | 3.27, 4.11, 7.62 |

Over all directions, given as Cartesian unit vectors, Young's modulus runs from 123.1 GPa along (0.54, -0.51, 0.68) to 308.5 GPa along (-0.05, 0.77, 0.63), and the linear compressibility runs from 0.40 per TPa along (-0.39, 0.60, 0.69) to 5.18 per TPa along (0.38, -0.58, 0.72). The shear modulus runs from 57.4 to 107.8 GPa, and Poisson's ratio from 0.13 to 0.51.

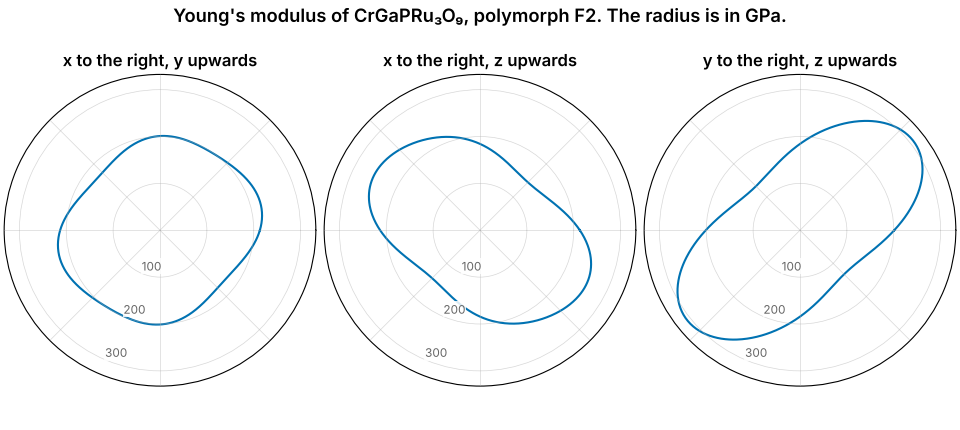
Young's modulus of polymorph F2 along each direction in the three Cartesian planes. An isotropic solid would give three equal circles. Over all directions, in these planes or not, it runs from 123.1 to 308.5 GPa.

### Sound and the Debye temperature

With the standard atomic masses, the cell's 2399.58 u in 641.41 Å³ make a density ρ of 6.212 g/cm³. In a polycrystal the longitudinal speed is √((K + 4G/3)/ρ) = 6.317 km/s and the transverse √(G/ρ) = 3.552 km/s. With these as v_l and v_t, Debye's mean speed is v = [(2/v_t³ + 1/v_l³)/3]^(−1/3) = 3.952 km/s. Averaging the single crystal's own 1/v³ over directions gives 3.880 km/s instead. With 60 atoms in the cell, Debye's wave number is k_D = (6π² N/V)^(1/3) = 1.7694 per Å, and the Debye temperature is ħ k_D v/k_B = 534 K. It governs the lattice's heat capacity at low temperatures, and ignores the optical branches.

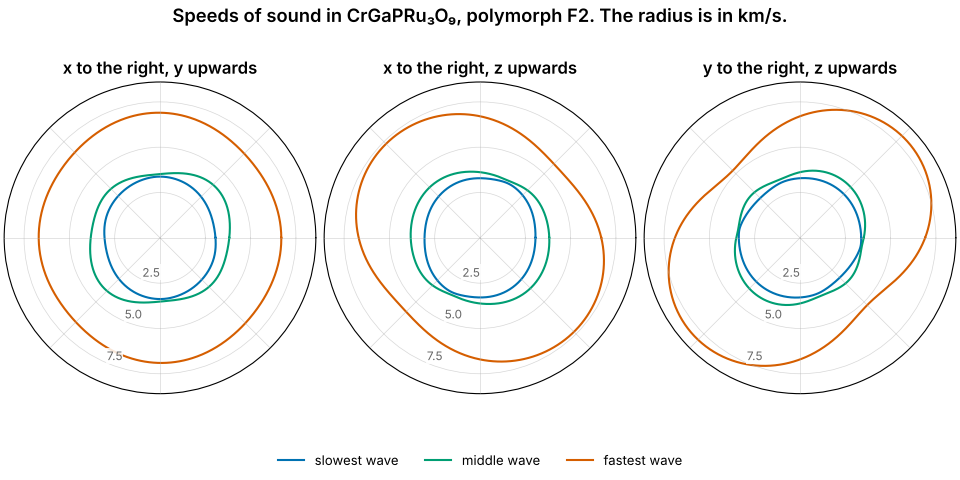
The phase speeds of the three sound waves of polymorph F2 along each direction in the three Cartesian planes. In these planes the slowest falls to 3.04 km/s, and the fastest reaches 7.96 km/s.

For error bars, the working above was repeated on 1,000 tensors. In each, every independent constant was shifted by a Gaussian draw with a standard deviation of 0.66 GPa. The noise in the pressure, 0.35 GPa, was drawn once for all the constants whose indices are both at most 3, and separately for each that has one such index. Half the range that holds the middle 68% of the results gives K = 143.4 ± 0.5 GPa, G = 78.4 ± 0.3 GPa, a Young's modulus of 198.9 ± 0.6 GPa, a Poisson's ratio of 0.269 ± 0.001, a longitudinal speed of 6.32 ± 0.01 km/s, a transverse speed of 3.55 ± 0.01 km/s and a Debye temperature of 534 ± 1 K. These leave out the uncertainty of Hill's mean itself, which the bounds put within ±15.6 GPa for K and ±3.9 GPa for G.

### Films

A film that is held to a substrate has an equal strain e in its plane and no stress on its faces. Its energy per volume is M e², where M is the plane's biaxial modulus, and its strain along the normal is proportional to e. The tensor gives these for the low-index planes:

| plane | biaxial modulus (GPa) | normal strain over e | energy at a misfit of 2% (meV/atom) |
| --- | --- | --- | --- |
| (1 0 0) | 314.5 | -0.74 | 8.4 |
| (0 1 0) | 270.3 | -0.62 | 7.2 |
| (0 0 1) | 268.3 | -0.68 | 7.2 |
| (1 1 0) | 286.6 | -0.70 | 7.6 |
| (1 0 1) | 295.7 | -0.80 | 7.9 |
| (1 0 −1) | 283.7 | -0.72 | 7.6 |
| (1 −1 0) | 273.3 | -0.80 | 7.3 |
| (0 1 1) | 227.7 | -0.56 | 6.1 |
| (0 1 −1) | 348.6 | -1.02 | 9.3 |
| (1 1 1) | 269.8 | -0.62 | 7.2 |
| (1 1 −1) | 294.4 | -0.92 | 7.9 |
| (1 −1 1) | 352.6 | -1.10 | 9.4 |
| (1 −1 −1) | 213.3 | -0.63 | 5.7 |

### How far to trust it

These are the constants of a perfect crystal at 0 K without vibrations. Warming usually softens a crystal, and pores soften a polycrystal much more. No error bar here covers the functional's own error. The cell has no centre of inversion, so a strain may polarise it. These constants are at zero electric field, and the sound speeds leave out the stiffening that such a polarisation would bring.

## Ideal strength of CrGaPRu3O9, polymorph F2

The ideal strength is the highest stress that a perfect crystal bears before it gives way. A real one fails at its flaws far sooner, but the ideal strength sets the limit, and shows which bonds go first and whether shear or tension is the easier way to fail.

The values are for this polymorph's structure F2-1.

The settings and the unstrained structure are those of the elastic constants: VASP with plane waves up to 600 eV and r²SCAN+rVV10 with a Hubbard U of 2.3 eV on Cr's d shell (fitted to HSE06's moment) and 1.2 eV on Ru's d shell (fitted to half of HSE06's gap), in a cell of 60 atoms with a 3×3×2 k-mesh. There is no spin–orbit coupling. The spins are in the lowest collinear order that was found for this structure. A load is applied in steps, each to the last one's relaxed cell. One strain is imposed, and the other five and the atoms relax until those stresses match the unstrained cell's, to forces under 10 meV/Å, or 20 after eight points. A relaxation starts from a guess in the open learned potential PET-OMat, where that stays near the start. That guess could break a bond too soon, so where the stress falls by over 3% straight after its highest, the step is done again without it. A load ends once its stress has fallen by about 2% from its highest, or after twelve steps, or at a step that doesn't settle. So only the first peak is found, which may be a slip or a change of structure rather than a fracture. The first pull is across the most widely spaced planes. The shear slides the most widely spaced planes along their shortest repeat, in one sense only. The cell keeps whatever symmetry the load leaves it, so a weaker way of failing that breaks that symmetry, or needs a larger cell, would be missed. The numbers of k-points and of points in the Fourier grids stay as they were, so along a stretch the k-mesh gets finer and the grids coarser.

For each point the listings have VASP's last cycle, its energy in eV and its stress, and then the largest force. The stress is in kbar, in the order xx, yy, zz, xy, yz, zx, and is positive in compression. In the tables it is multiplied by −0.1 and resolved on the load. It is the true stress, and the strain is the engineering one. Normal stresses first have the finite basis's offset taken off, which is 0.838 GPa, with tension positive, times the unstrained volume over the cell's own. The unstrained cell keeps a stress of -0.050 -0.055 -0.048 0.005 -0.005 -0.002 GPa, with tension positive and in the order xx, yy, zz, yz, xz, xy. Indices are the conventional cell's, and Cartesian directions refer to the frame that has x along a and y in the plane of a and b. The unstrained cell's last point was:

```
DAV:  14    -0.728101349369E+03    0.16944E-06   -0.86089E-07  8784   0.106E-02
   1 F= -.72810135E+03 E0= -.72810135E+03  d E =-.490810E-25  mag=    -4.0000
  in kB      -7.88495    -7.83579    -7.90568     0.01893    -0.04706     0.05445
```

Gaps are followed on the k-mesh alone, whose points are in the calculated cell's reciprocal vectors, so the true one may be smaller.

The levels, in eV, are:

```
on the mesh  k = 0.3333 0.0000 0.0000  spin 1  highest filled 7.5166  lowest empty 8.3044
on the mesh  k = -0.3333 0.3333 0.5000  spin 2  highest filled 7.4210  lowest empty 8.2705
```

The gap is 8.2705 − 7.5166 = 0.7539 eV.

### The pull across (0 0 1)

In Cartesian axes the pull is along (0.00, 0.00, 1.00). Each step adds a strain of 4% to the last cell. At step 3 the stress fell when the relaxation started from the guess, so that run is set aside, and from that step on the listings are of runs without one.

Step 1:

```
point 1
DAV:  32    -0.727547813929E+03   -0.13623E-05   -0.11258E-05 11760   0.179E-02
   1 F= -.72754781E+03 E0= -.72754781E+03  d E =-.819270E-30  mag=    -4.0000
  in kB      -6.00822    -0.97342   -71.62301    -1.22915     1.05670     1.62848
  largest force 343.9 meV/Å
point 2
DAV:  16    -0.727547399579E+03   -0.88470E-06   -0.13402E-05 12120   0.212E-02
   1 F= -.72754740E+03 E0= -.72754740E+03  d E =-.134937E-55  mag=    -4.0000
  in kB      -6.87556   -11.25766   -71.36612     0.22788    -2.12969    -1.13785
  largest force 479.4 meV/Å
point 3
DAV:  14    -0.727565840413E+03    0.12736E-05   -0.99510E-06 11896   0.214E-02
   1 F= -.72756584E+03 E0= -.72756584E+03  d E =-.433131E-13  mag=    -4.0000
  in kB      -7.05755    -5.90679   -72.46294    -0.64201    -0.04576     0.38980
  largest force 97.6 meV/Å
point 4
DAV:  14    -0.727569980414E+03   -0.14605E-05   -0.97335E-06 10104   0.199E-02
   1 F= -.72756998E+03 E0= -.72756998E+03  d E =-.539854E-65  mag=    -4.0000
  in kB      -7.73799    -8.19180   -72.26656     0.01584    -0.41747     0.47382
  largest force 82.7 meV/Å
point 5
DAV:   8    -0.727570595467E+03   -0.10092E-05   -0.22158E-05 15704   0.254E-02
   1 F= -.72757060E+03 E0= -.72757060E+03  d E =-.260311E-62  mag=    -4.0000
  in kB      -8.00773    -8.01078   -71.98312     0.00966     0.08374    -0.22376
  largest force 36.0 meV/Å
point 6
DAV:  10    -0.727570587898E+03   -0.45008E-06   -0.28804E-06  7680   0.189E-02
   1 F= -.72757059E+03 E0= -.72757059E+03  d E =-.154081E-61  mag=    -4.0000
  in kB      -7.53403    -7.38656   -71.82940     0.03839    -0.14508    -0.04380
  largest force 13.8 meV/Å
point 7
DAV:   9    -0.727570606575E+03    0.11036E-05   -0.25706E-06  7720   0.181E-02
   1 F= -.72757061E+03 E0= -.72757061E+03  d E =-.731989E-60  mag=    -4.0000
  in kB      -7.81212    -7.79281   -72.07775     0.02422    -0.11628     0.03374
  largest force 11.0 meV/Å
point 8
DAV:  33    -0.727570657681E+03    0.23626E-05   -0.66950E-06 10848   0.175E-02
   1 F= -.72757066E+03 E0= -.72757066E+03  d E =-.143528E-11  mag=    -4.0001
  in kB      -7.65636    -7.63505   -71.93715     0.03793    -0.12148     0.01485
  largest force 6.1 meV/Å
```

The last point's cell, positions and forces are:

```
  volume of cell :      655.11
      direct lattice vectors                 reciprocal lattice vectors
     8.520038800  0.013889700  0.037221200     0.117186533  0.044971794  0.025295971
    -3.158426200  8.277267600 -0.083750900    -0.000261270  0.120861897  0.014703914
    -1.569690000 -1.133156400  9.286324900    -0.000472060  0.000909767  0.107716447

 POSITION                                       TOTAL-FORCE (eV/Angst)
 -----------------------------------------------------------------------------------
      4.00099      3.06888      8.61977         0.001249     -0.001246      0.001006
      5.26993      1.16877      6.44109        -0.000321     -0.000054     -0.000470
      2.57475      5.59827      8.13760         0.000115     -0.000092      0.001037
      1.60158     -0.40920      5.76795        -0.000295      0.000061      0.000290
     -1.02288      5.56938      6.24942        -0.000212      0.000018     -0.000551
      0.30945      1.40027      8.05293         0.001006     -0.000127     -0.000114
     -1.75099      3.55184      4.57037        -0.000658      0.000369     -0.000506
      5.97535      3.90552      2.25925        -0.001410     -0.000182     -0.000097
      5.90161      1.27509      9.07145         0.001555     -0.000534      0.000784
      4.17753      2.25501      0.17358        -0.000875      0.000338      0.000091
      3.97146      3.61099      5.85169        -0.001749     -0.001300      0.000325
      3.64225     -0.81655      7.13990        -0.000448     -0.000576     -0.000769
      2.12362      1.74563      4.32603        -0.001003     -0.000113      0.000444
      0.86057      3.59015      6.43802        -0.000601      0.000090     -0.000418
     -1.80274      7.18847      8.07311        -0.000461      0.000724     -0.000468
     -2.44987      7.82561      3.03106        -0.000425     -0.000173      0.000272
     -0.47957      1.12872      5.57614         0.000504      0.000140     -0.000454
     -1.13778      1.87423      2.73986        -0.000261      0.000267     -0.000582
      3.22516      7.70602      3.98278         0.001017     -0.000624     -0.000245
      4.46754      5.90525      1.78329        -0.001490      0.000144     -0.000630
      5.04265      1.98217      3.58687        -0.000106     -0.000817      0.000331
      0.80957      4.29823      1.02229         0.000406     -0.000811      0.000677
      1.36322      1.97391      1.54535         0.000514      0.000361      0.000360
     -0.47601      6.04282      3.38739        -0.000587     -0.000179      0.000637
     -2.71408      8.27125     -0.02789         0.000980     -0.000084      0.000482
      6.80341     -0.76918      6.97151         0.003016     -0.000909     -0.000074
      5.16816      5.84450      4.53521        -0.000896     -0.000216     -0.000299
      1.74644      5.78073      4.77083        -0.000037     -0.000320      0.000813
      6.21440      0.04146      1.20539         0.001208      0.001464     -0.000737
      2.86958      3.86944      2.40316         0.000387      0.000260      0.000239
     -0.25703      5.34794      8.93353         0.000755     -0.000194      0.001245
      3.22752      0.01993      1.87160         0.000114      0.000075     -0.001472
      0.62549      3.57134      3.39468         0.000701      0.000317      0.000545
     -1.75922      3.23169      7.53005         0.000206     -0.000155     -0.000431
     -1.28425      5.86157      0.92203        -0.001018     -0.000678      0.000045
     -3.55667      5.45977      7.48308         0.001154     -0.001653      0.000174
     -0.96624      6.98076      6.85196        -0.000641      0.001103     -0.000187
      6.31791      2.82967      3.31174         0.000029     -0.000259      0.000104
      1.42560      3.38272      2.16057        -0.000806      0.000972     -0.001302
      3.88423      6.42647      7.96440         0.000211     -0.000204     -0.000056
     -1.50873      1.24947      7.25006        -0.000099     -0.000834      0.000256
     -2.31236      5.91049      2.64426         0.000117      0.000384     -0.000208
     -2.85465      4.54248      5.93871        -0.001669      0.000244      0.000327
      0.13108      4.73878      4.80726        -0.000301     -0.000106      0.000130
     -0.34311     -0.50375      4.67454         0.000318      0.000467     -0.000189
      7.73966      1.11022      1.10427        -0.000578     -0.000945      0.000210
      2.60642      1.23680      0.26906         0.000058     -0.000381     -0.000225
     -2.73131      3.21787      9.15237        -0.000417      0.001127     -0.000716
      3.77779      1.68720      5.28416         0.001491      0.000026      0.004275
      2.60490     -0.18336      3.90784        -0.002643      0.001711     -0.000278
      4.12932      4.13458      0.78289        -0.001193     -0.000264      0.000842
      3.73528      1.20744      7.80580         0.002778     -0.003750      0.000091
      2.60399      3.60142      7.35916         0.000627      0.006074      0.000352
      1.39548      1.60857      6.22793        -0.003190      0.000007     -0.000952
      2.96600      6.37736      0.60198         0.002702      0.000714     -0.003540
      0.23022      3.42782      8.46641         0.001502     -0.001557     -0.001682
      4.89408     -0.61539      5.47518        -0.001269      0.001418      0.000620
      2.92202      5.87223      3.14111         0.000037     -0.000301      0.002675
      4.97340     -0.01499      2.82708         0.002988      0.001889     -0.001945
      0.59469      6.31063      1.54850        -0.002089     -0.001125     -0.000082
 -----------------------------------------------------------------------------------
    total drift:                               -0.021932      0.015206     -0.017483
```

The levels, in eV, are:

```
on the mesh  k = 0.3333 0.0000 0.0000  spin 1  highest filled 7.2249  lowest empty 8.0127
on the mesh  k = -0.3333 0.3333 0.5000  spin 2  highest filled 7.0982  lowest empty 7.9425
```

The gap is 7.9425 − 7.2249 = 0.7176 eV.

Step 2:

```
point 1
DAV:  40    -0.726242202016E+03   -0.70236E-06   -0.35521E-06  9872   0.138E-02
   1 F= -.72624220E+03 E0= -.72624220E+03  d E =-.191295E-45  mag=    -4.0000
  in kB      -3.41278    -3.04255   -96.15292    -1.35294     0.74422     1.59715
  largest force 315.9 meV/Å
point 2
DAV:  21    -0.726191151431E+03   -0.22377E-05   -0.11972E-05 11600   0.199E-02
   1 F= -.72619115E+03 E0= -.72619115E+03  d E =-.128487E-17  mag=    -4.0000
  in kB      -7.80495   -10.46455   -88.73603    -0.66879    -4.83738     1.91906
  largest force 803.6 meV/Å
point 3
DAV:  29    -0.726283354150E+03    0.18606E-05   -0.32047E-06  9192   0.126E-02
   1 F= -.72628335E+03 E0= -.72628335E+03  d E =-.282579E-15  mag=    -4.0000
  in kB      -6.79044    -6.87423   -94.34065    -0.17183    -0.62454    -0.11847
  largest force 110.2 meV/Å
point 4
DAV:  15    -0.726297007197E+03   -0.59587E-06   -0.10370E-05 11424   0.214E-02
   1 F= -.72629701E+03 E0= -.72629701E+03  d E =-.189999E-45  mag=    -4.0000
  in kB      -7.36405    -7.87170   -89.43353    -0.19705    -0.90247     0.59456
  largest force 66.0 meV/Å
point 5
DAV:  15    -0.726299462043E+03   -0.25996E-05   -0.15677E-05 11664   0.182E-02
   1 F= -.72629946E+03 E0= -.72629946E+03  d E =-.818167E-19  mag=    -4.0000
  in kB      -7.57827    -7.39690   -87.91608    -0.10532    -0.27687     0.16862
  largest force 45.3 meV/Å
point 6
DAV:   9    -0.726300121023E+03    0.16057E-05   -0.12597E-05 12064   0.231E-02
   1 F= -.72630012E+03 E0= -.72630012E+03  d E =-.302242E-18  mag=    -4.0000
  in kB      -7.47281    -7.37102   -87.08767     0.05423     0.07767    -0.35980
  largest force 25.9 meV/Å
point 7
DAV:   7    -0.726300181700E+03   -0.96315E-06   -0.18809E-05 15496   0.303E-02
   1 F= -.72630018E+03 E0= -.72630018E+03  d E =-.437560E-18  mag=    -4.0000
  in kB      -7.58410    -7.44718   -87.16134     0.03383     0.08342    -0.18034
  largest force 18.3 meV/Å
point 8
DAV:   7    -0.726300130804E+03   -0.19260E-05   -0.43143E-06  9096   0.217E-02
   1 F= -.72630013E+03 E0= -.72630013E+03  d E =-.804220E-18  mag=    -4.0000
  in kB      -7.42116    -7.40015   -87.00573     0.00386     0.02970    -0.15942
  largest force 7.0 meV/Å
```

The last point's cell, positions and forces are:

```
  volume of cell :      680.66
      direct lattice vectors                 reciprocal lattice vectors
     8.529441068 -0.057691962  0.186879481     0.117047371  0.046459440  0.023179016
    -3.232025652  8.294005797 -0.303497013     0.000459081  0.121352027  0.016509724
    -1.392490744 -1.308082221  9.653565323    -0.002251440  0.002915779  0.103659004

 POSITION                                       TOTAL-FORCE (eV/Angst)
 -----------------------------------------------------------------------------------
      4.15584      2.89698      8.93387         0.003237     -0.002036      0.000189
      5.39847      1.03264      6.75141         0.000814     -0.000874      0.001266
      2.65787      5.42214      8.44637        -0.000923      0.001910      0.000100
      1.67382     -0.56992      6.10900         0.000882      0.000623      0.000513
     -0.97900      5.42015      6.31186        -0.001534      0.000373     -0.000823
      0.39513      1.22890      8.29638         0.000402      0.000201      0.000338
     -1.72125      3.49904      4.58195        -0.001695      0.001148     -0.002738
      5.91494      3.79578      2.43772        -0.002181      0.001238     -0.002132
      5.98386      1.05229      9.47888        -0.001861     -0.001960     -0.000327
      4.11043      2.22177      0.09972         0.001842      0.000271      0.000495
      4.02302      3.46025      6.10683        -0.002839     -0.001948      0.002069
      3.76582     -0.98355      7.42409         0.000845     -0.001001     -0.001111
      2.24320      1.59204      4.61114         0.001157      0.000838      0.003134
      0.99652      3.44675      6.75649        -0.000131     -0.001211      0.002250
     -1.66458      6.96153      8.22797         0.000714     -0.000247      0.000075
     -2.37006      7.74347      3.06943         0.001055      0.000733      0.002066
     -0.37149      1.02888      5.82178        -0.000572     -0.000647      0.000923
     -1.12314      1.89135      2.68007        -0.001382      0.001026     -0.002930
      3.29141      7.59575      4.06166        -0.000891      0.000354     -0.000982
      4.49725      5.84409      1.81105         0.000281      0.001101     -0.001683
      5.10254      1.83791      3.81929        -0.001919      0.000692      0.000928
      0.81503      4.19433      1.03659        -0.000324     -0.000324     -0.000215
      1.44717      1.88052      1.53382         0.001685      0.000030      0.000503
     -0.46838      5.89547      3.42968        -0.001486      0.002589     -0.001919
     -0.97354     -1.20474      9.59559        -0.001566     -0.000474      0.000126
      6.85075     -0.95429      7.39179         0.002575     -0.000804      0.000629
      5.17941      5.71272      4.66471        -0.000871      0.002569     -0.002160
      1.78361      5.65046      4.81589        -0.000065      0.000014     -0.001303
      6.22957     -0.05390      1.43421        -0.002803      0.000103      0.000923
      2.90985      3.80056      2.39578         0.000646      0.003038     -0.001432
     -0.09347      5.14275      9.34572        -0.000455     -0.002123     -0.001229
      3.34668     -0.15054      2.26906        -0.001098     -0.000111     -0.000582
      0.73271      3.41509      3.44782        -0.000186      0.000214      0.000453
     -1.53799      3.06981      7.88601         0.000977     -0.002067      0.003106
     -1.28339      5.81309      0.91064        -0.000122     -0.000056      0.000557
     -3.51568      5.41300      7.49455         0.000034      0.000127      0.001834
     -0.91824      6.82828      6.92996        -0.000912      0.000790     -0.000828
      6.32740      2.72588      3.46468        -0.000200      0.000384      0.000814
      1.46965      3.29277      2.16013        -0.000636      0.000623     -0.000921
      3.92274      6.27844      8.16517         0.000130      0.001050     -0.000781
     -1.42660      1.12901      7.48821         0.000663     -0.001500     -0.000619
     -2.31631      5.84780      2.62166         0.000599     -0.001094      0.000615
     -2.88279      4.53398      5.89638         0.001633     -0.000263      0.002772
      0.16965      4.61614      4.82736         0.000987      0.000815     -0.002306
     -0.24817     -0.57015      4.86850         0.001334     -0.001119     -0.001413
      7.64245      1.08963      1.15432         0.001180      0.003456     -0.000637
      1.05751      0.05472      9.65285        -0.003168     -0.000555     -0.000843
     -2.61078      3.07409      9.41475         0.001128      0.005430     -0.002735
      3.89573      1.52095      5.57405        -0.000030     -0.001947     -0.006423
      2.72580     -0.34291      4.21696         0.003291     -0.002898     -0.000124
      4.13104      4.08634      0.76624        -0.001034     -0.001887      0.002489
      3.85590      1.03899      8.10216         0.002100      0.001879      0.000785
      2.72177      3.42347      7.68469        -0.000737     -0.000745      0.001412
      1.51164      1.46932      6.50224         0.000850     -0.002022     -0.002490
      2.96632      6.30927      0.61920         0.003678     -0.002912      0.005182
      0.37380      3.24822      8.80564        -0.000483      0.001880      0.000188
      5.02423     -0.76848      5.77626        -0.002349      0.001818     -0.000270
      2.95930      5.77636      3.17547        -0.001876     -0.001796     -0.000313
      5.06859     -0.16687      3.12258         0.002070     -0.000774      0.002740
      0.61094      6.21261      1.59624        -0.000462     -0.001919      0.002795
 -----------------------------------------------------------------------------------
    total drift:                               -0.000201     -0.017334     -0.010310
```

The levels, in eV, are:

```
on the mesh  k = 0.3333 0.0000 0.0000  spin 1  highest filled 6.7531  lowest empty 7.5341
on the mesh  k = -0.3333 0.3333 0.5000  spin 2  highest filled 6.7178  lowest empty 7.4378
```

The gap is 7.4378 − 6.7531 = 0.6847 eV.

Step 3:

```
point 1
DAV:  74    -0.723826771160E+03    0.11112E-05   -0.66654E-06  9648   0.146E-02
   1 F= -.72382677E+03 E0= -.72382677E+03  d E =-.121415E-11  mag=    -4.0000
  in kB     -60.40553   -51.15677  -212.25801     2.84379   -12.77560    14.74187
  largest force 1804.9 meV/Å
point 2
DAV:  19    -0.724760159891E+03   -0.18134E-05   -0.55648E-06 10504   0.197E-02
   1 F= -.72476016E+03 E0= -.72476016E+03  d E =-.369595E-17  mag=    -4.0000
  in kB     -10.12390   -14.66234  -123.32115    -1.16371   -11.23793     5.60109
  largest force 351.0 meV/Å
point 3
DAV:  52    -0.724732035499E+03    0.22894E-05   -0.17042E-05 13695   0.211E-02
   1 F= -.72473204E+03 E0= -.72473204E+03  d E =-.212105E-41  mag=    -4.0002
  in kB      -9.99403   -14.85465  -126.49959    -0.90477   -10.19817     5.57874
  largest force 634.3 meV/Å
point 4
DAV:  22    -0.724939561416E+03   -0.19794E-05   -0.21290E-05 11100   0.179E-02
   1 F= -.72493956E+03 E0= -.72493956E+03  d E =-.139204E-26  mag=    -4.0000
  in kB      -4.84625    -9.46644   -96.94675    -2.20543    -5.54690     3.64774
  largest force 528.1 meV/Å
point 5
DAV:  32    -0.725016901415E+03   -0.66913E-06   -0.11910E-06  9105   0.799E-03
   1 F= -.72501690E+03 E0= -.72501690E+03  d E =-.324572E-26  mag=    -4.0000
  in kB      -5.14586    -3.54513   -78.99934    -2.33138     1.30289     0.88728
  largest force 295.7 meV/Å
point 6
DAV:  17    -0.725031085311E+03   -0.23791E-05   -0.10040E-05 12240   0.164E-02
   1 F= -.72503109E+03 E0= -.72503109E+03  d E =-.140004E-38  mag=    -4.0000
  in kB      -7.89260    -9.62425   -79.04643    -1.45429    -1.09399     0.58843
  largest force 341.2 meV/Å
point 7
DAV:  21    -0.724983582800E+03   -0.22937E-05   -0.85675E-06 10440   0.153E-02
   1 F= -.72498358E+03 E0= -.72498358E+03  d E =-.169148E-39  mag=    -4.0000
  in kB      -7.96027    -6.20874   -79.67120     0.51981     1.70040    -2.28095
  largest force 618.7 meV/Å
point 8
DAV:  32    -0.724841594909E+03    0.60188E-06   -0.65739E-05 11535   0.443E-02
   1 F= -.72484159E+03 E0= -.72484159E+03  d E =-.760187E-30  mag=     0.0001
  in kB      -5.19843   -15.97202   -77.40912    -0.15445    -1.60222    -1.64239
  largest force 959.5 meV/Å
point 9
DAV:  31    -0.724841594312E+03    0.97748E-05   -0.17887E-04 18255   0.533E-02
   1 F= -.72484159E+03 E0= -.72484159E+03  d E =-.268753E-30  mag=     0.0005
  in kB      -5.48125   -16.23483   -77.66567    -0.16785    -1.58707    -1.65000
  largest force 972.1 meV/Å
point 10
DAV:  22    -0.724944722859E+03   -0.23646E-05   -0.10796E-05 13830   0.144E-02
   1 F= -.72494472E+03 E0= -.72494472E+03  d E =-.110659E-23  mag=    -0.0000
  in kB      -6.95467    -7.49192   -75.08231    -0.37156    -1.22397    -2.82870
  largest force 385.3 meV/Å
point 11
DAV:  19    -0.724955732567E+03   -0.13075E-05   -0.59830E-06 11715   0.152E-02
   1 F= -.72495573E+03 E0= -.72495573E+03  d E =-.192117E-15  mag=    -0.0000
  in kB      -8.45549    -1.26656   -76.14058     1.15099     1.27430    -0.81049
  largest force 644.3 meV/Å
point 12
DAV:  14    -0.724993422022E+03   -0.12601E-06   -0.28692E-05 18660   0.295E-02
   1 F= -.72499342E+03 E0= -.72499342E+03  d E =-.142870E-16  mag=     0.0000
  in kB      -7.36015    -4.71494   -76.45161     0.40023     0.24288    -0.72382
  largest force 400.1 meV/Å
point 13
DAV:  16    -0.724983962790E+03   -0.19225E-05   -0.11982E-05 12990   0.202E-02
   1 F= -.72498396E+03 E0= -.72498396E+03  d E =-.237437E-11  mag=     0.0000
  in kB      -4.45924   -13.02484   -75.98016     0.06699    -1.49597    -1.39563
  largest force 656.1 meV/Å
point 14
DAV:  14    -0.725013307593E+03   -0.26897E-05   -0.11219E-05 13485   0.202E-02
   1 F= -.72501331E+03 E0= -.72501331E+03  d E =-.103541E-74  mag=     0.0000
  in kB      -7.49303    -6.62785   -76.67506     0.13909    -0.20200    -0.62663
  largest force 104.9 meV/Å
point 15
DAV:  32    -0.725013337111E+03    0.27438E-05   -0.16770E-05 14895   0.241E-02
   1 F= -.72501334E+03 E0= -.72501334E+03  d E =-.301045E-38  mag=    -0.0002
  in kB      -7.58428    -6.68464   -76.78378     0.14886    -0.17666    -0.61174
  largest force 100.0 meV/Å
point 16
DAV:  14    -0.725017901703E+03   -0.14830E-05   -0.46648E-06  9915   0.174E-02
   1 F= -.72501790E+03 E0= -.72501790E+03  d E =-.566343E-30  mag=    -0.0000
  in kB      -6.65477    -7.50100   -77.54960     0.00375    -0.30783    -0.13245
  largest force 90.3 meV/Å
point 17
DAV:  13    -0.725020791821E+03   -0.85952E-06   -0.39387E-06  8985   0.147E-02
   1 F= -.72502079E+03 E0= -.72502079E+03  d E =-.716383E-26  mag=     0.0000
  in kB      -6.84697    -6.81274   -77.15227     0.03935    -0.22957     0.09021
  largest force 34.8 meV/Å
point 18
DAV:  10    -0.725020896014E+03   -0.29443E-06   -0.26179E-06  8595   0.176E-02
   1 F= -.72502090E+03 E0= -.72502090E+03  d E =-.510582E-22  mag=     0.0000
  in kB      -7.06811    -7.00324   -77.11561     0.01718    -0.10744     0.13954
  largest force 27.5 meV/Å
point 19
DAV:   9    -0.725021127124E+03   -0.24398E-05   -0.93350E-06 11880   0.212E-02
   1 F= -.72502113E+03 E0= -.72502113E+03  d E =-.322755E-17  mag=     0.0000
  in kB      -7.29495    -6.99288   -77.21526    -0.07928    -0.09272    -0.03534
  largest force 20.7 meV/Å
point 20
DAV:   8    -0.725021298888E+03   -0.12559E-05   -0.67184E-06 12435   0.169E-02
   1 F= -.72502130E+03 E0= -.72502130E+03  d E =-.537288E-14  mag=     0.0000
  in kB      -7.01123    -7.13648   -77.16256     0.07913    -0.16960     0.13669
  largest force 15.5 meV/Å
```

The last point's cell, positions and forces are:

```
  volume of cell :      708.95
      direct lattice vectors                 reciprocal lattice vectors
     8.575061683 -0.188527628  0.342418729     0.116838946  0.048778982  0.021304387
    -3.376800089  8.329080680 -0.551169054     0.001944652  0.122074708  0.018512270
    -1.203596500 -1.504054785 10.044560737    -0.003876328  0.005035657  0.099845916

 POSITION                                       TOTAL-FORCE (eV/Angst)
 -----------------------------------------------------------------------------------
      4.37434      2.62887      9.34168        -0.000499     -0.000397     -0.001041
      5.57046      0.84644      7.08019         0.000704     -0.000992      0.000774
      2.75880      5.10356      8.72045        -0.006800      0.001507     -0.003483
      1.80278     -0.74661      6.43454        -0.000020     -0.001110      0.001289
     -0.98178      5.27252      6.31231        -0.000831     -0.000667     -0.001093
      0.49036      0.96928      8.63733        -0.000710      0.000482      0.001839
     -1.77372      3.48505      4.52174        -0.000325      0.000526     -0.000673
      5.78414      3.66184      2.58691         0.003803     -0.000848     -0.000150
      6.11916      0.74505      9.92887         0.005670      0.001997      0.004868
      4.05056      2.14270      0.06959        -0.000612      0.001660     -0.000210
      4.10383      3.22944      6.40409        -0.001522     -0.002502      0.001284
      3.91597     -1.16590      7.71280        -0.001415      0.000895      0.001639
      2.39153      1.43923      4.96597         0.000784     -0.000336      0.001876
      1.17193      3.19969      7.25928         0.001911      0.000967     -0.000745
     -1.58655      6.72604      8.32759        -0.001761      0.001201      0.000649
     -2.36877      7.71770      3.07493        -0.004573     -0.001834     -0.000897
     -0.24010      0.88017      6.13710        -0.000314     -0.001466      0.001651
     -1.16009      1.98903      2.55384        -0.001926      0.000260      0.000429
      3.30575      7.45812      4.12181         0.001532     -0.000645      0.000420
      4.49197      5.76323      1.81991         0.001189     -0.001646     -0.000560
      5.16585      1.62350      3.98943         0.002539     -0.000059     -0.001209
      0.76933      4.11125      1.08614         0.000383      0.000582      0.000042
      1.46600      1.79049      1.51841         0.003845      0.001399      0.001297
     -0.55501      5.81100      3.40672         0.000524     -0.001670      0.001236
     -0.82692     -1.34374      9.86307        -0.003112     -0.000841      0.000245
      6.86072     -1.21979      7.86684         0.005902     -0.000266     -0.002804
      5.14279      5.57055      4.76261        -0.003149     -0.004056     -0.000404
      1.71568      5.50928      4.83710        -0.000335     -0.000654     -0.000133
      6.32046     -0.21177      1.65900        -0.002824      0.000395     -0.003025
      2.89541      3.73898      2.38639         0.001167      0.001546     -0.000998
      0.08614      4.86175      9.76017         0.000053     -0.000096      0.000288
      3.49061     -0.28639      2.58719        -0.001589      0.000774      0.002715
      0.78316      3.25736      3.50052         0.001006      0.001825     -0.000930
     -1.31211      2.87333      8.28622        -0.001074      0.002668     -0.000437
     -1.31134      5.77308      0.88795        -0.000949      0.001221      0.001787
     -3.52614      5.41477      7.42995         0.002683     -0.005941      0.004796
     -0.91611      6.66114      6.98155        -0.000000      0.001012      0.000813
      6.30037      2.59107      3.55912         0.000923     -0.001706     -0.002344
      1.45953      3.18755      2.16918         0.000872     -0.002326      0.000115
      3.92530      6.05306      8.34224         0.000459      0.005660      0.001084
     -1.33588      0.96478      7.78177        -0.003692      0.000164     -0.000811
     -2.40666      5.83151      2.55587         0.000419     -0.001782      0.002396
      5.60682      4.34064      6.16545         0.000944      0.004005      0.000716
      0.07631      4.56353      4.70909        -0.000757     -0.000826      0.000774
     -0.14626     -0.62835      5.07272        -0.003624      0.001577      0.002312
      7.61239      0.99533      1.20600        -0.000930     -0.006190     -0.000012
      1.18016     -0.18528      9.94403        -0.000592      0.005729      0.000022
     -2.46096      2.89212      9.72848         0.002231      0.002572     -0.000265
      4.08395      1.32370      5.83401         0.004868     -0.001943     -0.010578
      2.85805     -0.49094      4.50812        -0.003390      0.001027      0.001082
      4.12568      3.99797      0.76222        -0.000379     -0.000067     -0.003812
      4.02582      0.81165      8.45275         0.002084      0.006376     -0.009132
      2.89898      3.05697      8.09819         0.003399     -0.009923      0.011433
      1.65829      1.27369      6.85489        -0.009527      0.004660     -0.006697
      2.99334      6.21604      0.55494         0.004656      0.001439      0.002512
      0.54863      2.96646      9.21187         0.001065     -0.003286      0.000635
      5.17088     -0.95454      6.07353        -0.001872      0.002385      0.002516
      2.94018      5.67258      3.19391        -0.000683     -0.000800      0.000926
      5.21653     -0.41975      3.40943         0.001205     -0.002911     -0.004767
      0.59171      6.12574      1.61142         0.002970      0.001275      0.000748
 -----------------------------------------------------------------------------------
    total drift:                                0.001948     -0.030341     -0.022946
```

The levels, in eV, are:

```
on the mesh  k = 0.3333 0.0000 0.0000  spin 1  highest filled 6.2557  lowest empty 7.0905
on the mesh  k = 0.0000 0.3333 0.5000  spin 2  highest filled 6.2113  lowest empty 7.0302
```

The gap is 7.0302 − 6.2557 = 0.7745 eV.

The table follows the longest of each kind of bond that the unstrained crystal has, which are the contacts within 1.2 times an atom's nearest distance and under 1 Å longer than the sum of the covalent radii, or else under 1.1 times that sum, counting only a cation's distances to anions. Together, the steps are:

| strain (%) | stress (GPa) | energy (meV/atom) | volume (Å³/atom) | space group | gap on the mesh (eV) | cell's moment (μB) | largest atom's moment (μB) | longest Cr–O (Å) | longest Ga–O (Å) | longest P–O (Å) | longest Ru–O (Å) |
| --- | --- | --- | --- | --- | --- | --- | --- | --- | --- | --- | --- |
| 0.00 | -0.048 | 0.00 | 10.690 | P1 | 0.754 | 4.00 | 2.39 | 2.250 | 2.204 | 1.589 | 2.330 |
| 4.00 | 6.373 | 8.84 | 10.919 | P1 | 0.718 | 4.00 | 2.42 | 2.335 | 2.233 | 1.585 | 2.375 |
| 8.20 | 7.911 | 30.02 | 11.344 | P1 | 0.685 | 4.00 | 2.45 | 2.813 | 2.872 | 1.582 | 2.462 |
| 12.64 | 6.958 | 51.33 | 11.816 | P1 | 0.774 | 0.00 | 2.40 | 3.399 | 3.320 | 1.582 | 2.489 |

In the relaxed steps the other five stresses stay within 0.016 GPa of the unstrained cell's. The first step's rise in stress over its strain is 160.5 GPa, where the elastic tensor, calculated separately, gives 184.3 for a very small one. The work of a step is the mean of stress times volume at its two ends, times its logarithmic strain, summed over the components. Up to step 2 that comes to 27.9 meV per atom, against a rise in energy of 30.0.

The highest stress is 7.91 GPa, at step 2, so the peak lies at a strain between 4.0 and 12.6%. If the curve bends downwards, no step rises by more than the one before it, so the peak is at most 2 × 6.373 − (-0.048) = 12.79 GPa. The strength is then 7.91 to 12.79 GPa. At step 3 the bond that has stretched most in proportion, which need not be the longest, is Ga–O, from 2.03 Å at rest to 3.32.

### The shear on (0 0 −1) along [1 0 0]

In Cartesian axes the plane's normal is (0.00, 0.00, -1.00), and the side that it faces slides along (1.00, 0.00, 0.00). Each step adds a strain of 5.3% to the last cell.

Step 1:

```
point 1
DAV:  37    -0.727681717219E+03   -0.74183E-06   -0.11471E-05 11488   0.195E-02
   1 F= -.72768172E+03 E0= -.72768172E+03  d E =-.134842E-56  mag=    -4.0000
  in kB     -10.82019    -4.61320   -11.15339     0.84966     2.40998    38.50218
  largest force 230.4 meV/Å
point 2
DAV:  20    -0.727695190001E+03   -0.24205E-05   -0.14992E-05 11760   0.175E-02
   1 F= -.72769519E+03 E0= -.72769519E+03  d E =-.280566E-32  mag=    -4.0000
  in kB      -6.87333    -9.35559    -5.67830     0.35388    -0.78427    38.04456
  largest force 267.6 meV/Å
point 3
DAV:  19    -0.727703663219E+03   -0.29467E-05   -0.15004E-05 11176   0.185E-02
   1 F= -.72770366E+03 E0= -.72770366E+03  d E =-.529687E-22  mag=    -4.0000
  in kB      -7.27032    -7.39121    -7.65204    -0.34993    -0.05239    38.34556
  largest force 112.5 meV/Å
point 4
DAV:   9    -0.727704774898E+03   -0.22672E-07   -0.16634E-05 13928   0.265E-02
   1 F= -.72770477E+03 E0= -.72770477E+03  d E =-.906330E-21  mag=    -4.0000
  in kB      -7.93899    -7.48300    -8.23280     0.11654    -0.07253    38.08711
  largest force 72.1 meV/Å
point 5
DAV:   8    -0.727705594030E+03   -0.13227E-05   -0.22805E-05 15232   0.261E-02
   1 F= -.72770559E+03 E0= -.72770559E+03  d E =-.204931E-19  mag=    -4.0000
  in kB      -8.10465    -8.20342    -8.15105     0.08441     0.21556    37.70394
  largest force 46.6 meV/Å
point 6
DAV:  10    -0.727705788763E+03   -0.22715E-05   -0.46474E-06  7840   0.200E-02
   1 F= -.72770579E+03 E0= -.72770579E+03  d E =-.376614E-18  mag=    -4.0000
  in kB      -7.61674    -7.56981    -7.81617     0.04325    -0.13692    38.00832
  largest force 26.6 meV/Å
point 7
DAV:   7    -0.727705880852E+03    0.10471E-05   -0.79012E-06 11464   0.255E-02
   1 F= -.72770588E+03 E0= -.72770588E+03  d E =-.461567E-17  mag=    -4.0000
  in kB      -7.85150    -7.79274    -8.05339     0.03703    -0.05272    37.79593
  largest force 13.9 meV/Å
point 8
DAV:   7    -0.727705932049E+03    0.67891E-06   -0.32104E-06  8112   0.209E-02
   1 F= -.72770593E+03 E0= -.72770593E+03  d E =-.402121E-16  mag=    -4.0000
  in kB      -7.97827    -7.95711    -8.13753     0.04907    -0.03393    37.84679
  largest force 8.4 meV/Å
```

The last point's cell, positions and forces are:

```
  volume of cell :      635.59
      direct lattice vectors                 reciprocal lattice vectors
     8.544937266  0.052814502 -0.009040372     0.116793042  0.043697696  0.032862227
    -3.129802561  8.350906733  0.018981624    -0.000723359  0.119444354  0.014085749
    -2.103618469 -1.060734457  8.886788217     0.000120357 -0.000210673  0.112529937

 POSITION                                       TOTAL-FORCE (eV/Angst)
 -----------------------------------------------------------------------------------
      3.53997      3.14995      8.32712        -0.000708      0.000716      0.001047
      4.88299      1.22733      6.20007        -0.002260     -0.001152     -0.000664
      2.18812      5.72533      7.82503         0.000999      0.000681     -0.001082
      1.28376     -0.30498      5.42822        -0.001817     -0.000749     -0.000538
     -1.36972      5.72673      6.01343         0.000799      0.001174      0.000903
     -0.10915      1.52731      7.72878        -0.000608     -0.001350      0.000188
     -1.95869      3.64967      4.48639         0.000404      0.000176     -0.000450
      5.92460      4.00794      2.13993        -0.001475      0.000261      0.000969
      5.47073      1.30209      8.75754         0.001469      0.001441     -0.001233
      4.23267      2.29338      0.25276        -0.002785     -0.000547     -0.001294
      3.66279      3.72481      5.59195         0.001187      0.000047     -0.000394
      3.25678     -0.74687      6.86130        -0.000019      0.001463     -0.001897
      1.82082      1.83402      4.04890        -0.000792     -0.001346      0.000100
      0.46813      3.67943      6.13411        -0.000046      0.000462      0.000138
     -2.25018      7.39094      7.76863         0.004235     -0.002395      0.002455
     -2.76576      7.99896      2.81882         0.000777      0.001007      0.000161
     -0.84050      1.17350      5.33986        -0.000038      0.000607     -0.001448
     -1.27236      1.91786      2.74251        -0.000194      0.000980     -0.001209
      3.00283      7.83175      3.91514         0.000380     -0.000216     -0.000623
      4.37151      5.96449      1.77075        -0.000507      0.000069      0.001457
      4.89371      2.08552      3.41872         0.001694      0.001080     -0.000225
      0.78862      4.40257      0.97886        -0.001038     -0.001445      0.000290
      1.31531      2.07045      1.50863        -0.002942     -0.001223      0.000639
     -0.63188      6.22895      3.27496        -0.000578     -0.001635      0.000610
     -2.59526      8.29994      0.11141         0.000689     -0.000036     -0.000382
      6.41112     -0.69213      6.60152         0.001307      0.000120     -0.001189
      4.94789      5.99953      4.33516         0.002200      0.001773      0.000979
      1.53136      5.90711      4.67916        -0.001237     -0.000186      0.000237
      6.21371      0.06265      1.12635         0.001625      0.001028      0.001539
      2.78791      3.96014      2.40693        -0.002082     -0.001464     -0.002466
     -0.80364      5.48159      8.49472        -0.000153     -0.000915     -0.000782
      3.06945      0.05089      1.66997        -0.000039      0.000220     -0.000044
      0.44100      3.72630      3.28106         0.001440     -0.001127      0.001316
     -2.25141      3.28972      7.24250        -0.000127      0.000496     -0.001458
     -1.34233      5.88428      0.90158         0.000790      0.000186     -0.000501
     -3.96045      5.56203      7.23387         0.000399      0.000198      0.000471
     -1.31744      7.12847      6.63582        -0.000258      0.000173     -0.000280
      6.19194      2.90959      3.20041         0.000253      0.000925     -0.000319
      1.35216      3.46691      2.13957        -0.000247      0.000730     -0.001758
      3.50313      6.55091      7.67859        -0.000550     -0.000518      0.000438
     -1.92499      1.29400      6.98689         0.001615      0.001834      0.003117
     -2.43808      6.01529      2.55061         0.000063     -0.002543      0.002952
     -3.15904      4.60576      5.78443        -0.000361     -0.000456      0.000462
     -0.12877      4.89486      4.65271        -0.003150     -0.000300     -0.002306
     -0.60531     -0.45491      4.44739         0.001004     -0.004210      0.003412
     -0.66176      0.92750      1.25757         0.004562      0.000657      0.004932
      2.61189      1.32643      0.23239         0.002195      0.002310     -0.003068
     -1.10611      4.25501      0.01676        -0.000954      0.000085      0.001330
      3.46189      1.81457      5.02331         0.001371      0.004235      0.002860
      2.35605     -0.08650      3.64204        -0.002655      0.000920     -0.004071
      4.11062      4.19427      0.80144        -0.001581     -0.000052     -0.001684
      3.32923      1.28519      7.53790        -0.000983     -0.001889      0.000729
      2.20585      3.72779      7.04091        -0.003429     -0.000306      0.003442
      1.03544      1.70903      5.92321         0.000826     -0.000473      0.000018
      2.93842      6.48311      0.59091        -0.000576      0.002919     -0.000263
     -0.24662      3.55872      8.09322         0.000047      0.003010     -0.002440
      4.58579     -0.55189      5.23645         0.000824     -0.006658      0.004264
      2.79715      5.97579      3.11056        -0.001043      0.005569     -0.002356
      4.80188      0.07030      2.61749         0.003396     -0.005424     -0.005390
      0.52158      6.42106      1.48328        -0.001319      0.001064      0.000359
 -----------------------------------------------------------------------------------
    total drift:                               -0.007064     -0.026184     -0.035458
```

The levels, in eV, are:

```
on the mesh  k = 0.3333 0.0000 0.0000  spin 1  highest filled 7.5761  lowest empty 8.3847
on the mesh  k = 0.0000 0.3333 0.5000  spin 1  highest filled 7.5632  lowest empty 8.3600
```

The gap is 8.3600 − 7.5761 = 0.7839 eV.

Step 2:

```
point 1
DAV:  34    -0.725858680439E+03    0.13888E-06   -0.73187E-06 11584   0.159E-02
   1 F= -.72585868E+03 E0= -.72585868E+03  d E =-.315346E-15  mag=    -4.0001
  in kB      -1.68003     0.04279   -14.63136     3.50378    -9.45769   136.15282
  largest force 1791.5 meV/Å
point 2
DAV:  20    -0.726283634717E+03   -0.43405E-06   -0.13052E-05 12632   0.227E-02
   1 F= -.72628363E+03 E0= -.72628363E+03  d E =-.471380E-25  mag=    -4.0000
  in kB      -3.26091    -8.42068     6.11508    -0.08288     0.57571    68.99452
  largest force 973.7 meV/Å
point 3
DAV:  18    -0.726437046950E+03   -0.20784E-05   -0.68996E-06 10760   0.218E-02
   1 F= -.72643705E+03 E0= -.72643705E+03  d E =-.808520E-19  mag=    -4.0000
  in kB      -7.42130    -3.93384    -4.62637    -0.15366     0.99481    74.48970
  largest force 472.8 meV/Å
point 4
DAV:  14    -0.726464772315E+03   -0.16918E-05   -0.14847E-05 13936   0.240E-02
   1 F= -.72646477E+03 E0= -.72646477E+03  d E =-.182030E-18  mag=    -4.0000
  in kB      -9.87648    -6.71304   -10.33760    -0.01564     0.29091    82.88076
  largest force 244.6 meV/Å
point 5
DAV:  15    -0.726478009585E+03   -0.11558E-05   -0.42639E-06  9504   0.192E-02
   1 F= -.72647801E+03 E0= -.72647801E+03  d E =-.147430E-19  mag=    -4.0000
  in kB      -7.55651    -8.09373    -7.49789     0.15896    -0.37551    79.92372
  largest force 136.9 meV/Å
point 6
DAV:  13    -0.726482773363E+03   -0.22440E-05   -0.74735E-06 10584   0.199E-02
   1 F= -.72648277E+03 E0= -.72648277E+03  d E =-.187978E-16  mag=    -4.0000
  in kB      -6.96576    -7.35100    -6.40851    -0.19328     0.14374    76.62738
  largest force 109.1 meV/Å
point 7
DAV:  10    -0.726486333458E+03   -0.12229E-05   -0.10777E-05 12288   0.209E-02
   1 F= -.72648633E+03 E0= -.72648633E+03  d E =-.412069E-15  mag=    -4.0000
  in kB      -7.59178    -7.49862    -7.16734    -0.17404     0.24683    77.00964
  largest force 62.9 meV/Å
point 8
DAV:   9    -0.726487378083E+03   -0.82540E-06   -0.16102E-05 13440   0.251E-02
   1 F= -.72648738E+03 E0= -.72648738E+03  d E =-.242213E-15  mag=    -4.0000
  in kB      -8.30248    -8.02369    -8.72013     0.04095     0.18141    77.60360
  largest force 39.5 meV/Å
point 9
DAV:   8    -0.726488030789E+03   -0.12835E-07   -0.14570E-05 13680   0.216E-02
   1 F= -.72648803E+03 E0= -.72648803E+03  d E =-.664588E-15  mag=    -4.0000
  in kB      -8.02079    -8.11034    -8.43982    -0.07674     0.23322    76.91541
  largest force 22.1 meV/Å
point 10
DAV:   9    -0.726488246610E+03   -0.25068E-05   -0.39608E-06  8752   0.216E-02
   1 F= -.72648825E+03 E0= -.72648825E+03  d E =-.290856E-14  mag=    -4.0000
  in kB      -7.46596    -7.78812    -7.61445     0.09348     0.17064    76.34990
  largest force 24.6 meV/Å
point 11
DAV:   7    -0.726488362726E+03    0.23106E-05   -0.11568E-05 13408   0.283E-02
   1 F= -.72648836E+03 E0= -.72648836E+03  d E =-.271976E-14  mag=    -4.0000
  in kB      -7.95960    -7.98507    -8.16367     0.01429     0.23131    76.51255
  largest force 15.9 meV/Å
```

The last point's cell, positions and forces are:

```
  volume of cell :      635.04
      direct lattice vectors                 reciprocal lattice vectors
     8.483089911  0.105657352 -0.009131830     0.117390410  0.042821472  0.039182216
    -3.056868224  8.382201618 -0.002327489    -0.001463849  0.118770538  0.014347385
    -2.565138376 -1.105991699  8.893903217     0.000120148  0.000075049  0.112480558

 POSITION                                       TOTAL-FORCE (eV/Angst)
 -----------------------------------------------------------------------------------
      3.06309      3.12962      8.37564         0.000974      0.001237     -0.000635
      4.45071      1.20694      6.22359        -0.001707      0.002063      0.003064
      1.84459      5.74470      7.85325        -0.002265     -0.000079      0.000495
      1.01459     -0.29632      5.37516        -0.000371     -0.001015      0.001157
     -1.61545      5.75641      5.97234        -0.000243     -0.000236      0.000735
     -0.50087      1.52691      7.72305        -0.001061     -0.001161      0.000805
     -2.11603      3.66869      4.50830        -0.000418     -0.000513     -0.000300
      5.78908      4.05690      2.16250         0.000838      0.000801     -0.000831
      4.95662      1.29834      8.76202        -0.001912     -0.000905      0.000385
      4.23363      2.30751      0.28829         0.001231     -0.000309     -0.000670
      3.35292      3.78502      5.60977        -0.000512     -0.000029     -0.001589
      2.91519     -0.76726      6.88115        -0.000881     -0.002547     -0.000006
      1.50800      1.83135      4.03865        -0.000533      0.000570     -0.000066
      0.11250      3.67426      6.10766        -0.000518     -0.000269     -0.001355
     -2.56521      7.45463      7.67427        -0.004869      0.001297      0.006414
     -2.90392      8.01073      2.76966         0.000100      0.000248     -0.001167
     -1.17509      1.12439      5.35323        -0.000097      0.000129     -0.000318
     -1.37053      1.91377      2.77016         0.002205     -0.000567     -0.001012
      2.79441      7.85577      3.93715        -0.003469      0.000994      0.002257
      4.22684      5.97790      1.79939        -0.000469      0.001499      0.000232
      4.72864      2.12745      3.44344         0.000014     -0.000114     -0.000755
      0.78327      4.45296      0.91924        -0.001457     -0.000828      0.002241
      1.25393      2.11398      1.49368         0.000167      0.000573      0.000552
     -0.73001      6.28397      3.24704        -0.000581     -0.000406     -0.000077
     -2.46296      8.36432      0.10601        -0.002468     -0.002648     -0.000191
      5.99294     -0.69203      6.63389        -0.001678      0.000448      0.001548
      4.70070      6.05518      4.31490        -0.001897     -0.000156     -0.000387
      1.36630      5.90416      4.70853         0.000061     -0.000379     -0.000225
      6.10404      0.11012      1.14467         0.001098      0.000238     -0.001324
      2.70539      3.98261      2.42207        -0.001486     -0.000427      0.000486
     -1.29303      5.47010      8.46935         0.000170      0.000592     -0.001198
      2.90937      0.05919      1.63584         0.001544     -0.000513     -0.000342
      0.30410      3.81101      3.20462        -0.003461      0.001256      0.005166
     -2.65108      3.24826      7.22615         0.000514     -0.000050     -0.000747
     -1.40356      5.87640      0.89621         0.000107      0.000144     -0.000326
     -4.24059      5.55188      7.24291        -0.000117      0.001013     -0.000101
     -1.58329      7.16219      6.59105         0.005131     -0.001693     -0.005674
      6.02387      2.95179      3.22484        -0.001032      0.001451     -0.000094
      1.27026      3.51326      2.11472         0.004955     -0.002084     -0.004842
      3.14880      6.58141      7.69361        -0.002533      0.001769     -0.000137
     -2.29082      1.24176      6.97957        -0.001818     -0.000224     -0.000433
     -2.51301      6.00704      2.52446        -0.000920     -0.000066     -0.000486
     -3.40006      4.60643      5.78981         0.000666     -0.000329     -0.000111
     -0.32842      4.92794      4.61674        -0.000413      0.000384      0.000927
     -0.82404     -0.46780      4.42956         0.000302      0.000190     -0.000168
     -0.69072      0.91246      1.29358        -0.000275     -0.001059      0.001200
      2.58959      1.35326      0.20055         0.001924      0.001038     -0.000084
     -3.62170      3.16351      8.88771        -0.002007     -0.001920      0.002623
      3.16477      1.91646      4.95964         0.002042      0.005298     -0.014881
      2.13511     -0.06341      3.60454         0.002411     -0.001344     -0.001304
      4.06376      4.21781      0.80544         0.003307      0.006587     -0.004169
      2.92615      1.25926      7.60565         0.008860     -0.006397      0.009399
      1.82636      3.75276      7.03036        -0.004808      0.004281      0.002510
      0.70133      1.71192      5.90544        -0.001897     -0.004612      0.000332
      2.91845      6.58281      0.52579         0.004802      0.001761     -0.011053
     -0.66613      3.56133      8.05507         0.002233     -0.001031     -0.000575
      4.28147     -0.57801      5.24800         0.003462      0.005862     -0.002432
      2.67115      5.99177      3.15785         0.002248     -0.004965      0.008371
      4.61658      0.11232      2.60365        -0.002298     -0.000670      0.007333
      0.46477      6.46733      1.44901        -0.000892     -0.002179      0.001834
 -----------------------------------------------------------------------------------
    total drift:                                0.020549     -0.012607      0.012443
```

The levels, in eV, are:

```
on the mesh  k = 0.0000 0.3333 0.5000  spin 1  highest filled 7.5757  lowest empty 8.4778
on the mesh  k = 0.0000 0.0000 0.0000  spin 1  highest filled 7.5561  lowest empty 8.4594
```

The gap is 8.4594 − 7.5757 = 0.8837 eV.

Step 3:

```
point 1
DAV:  33    -0.723847198581E+03    0.11948E-05   -0.60560E-06 11080   0.153E-02
   1 F= -.72384720E+03 E0= -.72384720E+03  d E =-.324474E-15  mag=    -4.0000
  in kB      -0.82841     0.55889    -7.13853     4.44379    -9.38634   172.95796
  largest force 1752.4 meV/Å
point 2
DAV:  18    -0.724299042897E+03   -0.29566E-05   -0.13481E-05 13464   0.208E-02
   1 F= -.72429904E+03 E0= -.72429904E+03  d E =-.197803E-17  mag=    -4.0000
  in kB      -9.31819    -2.79967    -0.21309     3.16150    -1.33362   113.54240
  largest force 1110.7 meV/Å
point 3
DAV:  31    -0.724180908951E+03    0.85794E-06   -0.16928E-05 14640   0.253E-02
   1 F= -.72418091E+03 E0= -.72418091E+03  d E =-.339330E-45  mag=    -0.0006
  in kB     -10.33957    -6.48122     5.41832     5.30976    -2.70526   110.10840
  largest force 1070.0 meV/Å
point 4
DAV:  15    -0.724390463045E+03   -0.17983E-05   -0.24811E-05 14970   0.212E-02
   1 F= -.72439046E+03 E0= -.72439046E+03  d E =-.413816E-34  mag=    -0.0000
  in kB     -12.39443    -5.29999    -4.67114     3.35530     0.15382   116.04258
  largest force 1215.8 meV/Å
point 5
DAV:  16    -0.724334406546E+03   -0.10815E-05   -0.55863E-06 11490   0.172E-02
   1 F= -.72433441E+03 E0= -.72433441E+03  d E =-.124384E-39  mag=    -0.0000
  in kB     -11.54229    -8.53037    -9.05845     0.75275     1.75863   120.50882
  largest force 1065.2 meV/Å
point 6
DAV:  15    -0.724468251532E+03    0.22260E-05   -0.13694E-05 12960   0.203E-02
   1 F= -.72446825E+03 E0= -.72446825E+03  d E =-.207455E-25  mag=    -0.0000
  in kB     -12.55870    -6.27422    -5.28942     1.94372     0.28900   115.36892
  largest force 343.7 meV/Å
point 7
DAV:  15    -0.724495353655E+03   -0.15741E-05   -0.47586E-06  9630   0.159E-02
   1 F= -.72449535E+03 E0= -.72449535E+03  d E =-.197628E-21  mag=    -0.0000
  in kB      -7.03261    -7.12072    -8.99009    -0.48149    -0.44624   113.02065
  largest force 287.4 meV/Å
point 8
DAV:  15    -0.724440342531E+03   -0.49769E-06   -0.56577E-06 10935   0.149E-02
   1 F= -.72444034E+03 E0= -.72444034E+03  d E =-.411990E-15  mag=    -0.0000
  in kB      -4.88971    -8.36789    -8.59636    -1.39147     0.09398   111.45723
  largest force 765.2 meV/Å
point 9
DAV:  14    -0.724505339842E+03   -0.14320E-05   -0.10504E-05 11670   0.149E-02
   1 F= -.72450534E+03 E0= -.72450534E+03  d E =-.820903E-18  mag=    -0.0000
  in kB      -7.73487    -7.23189    -8.50333    -0.21268     0.37997   113.39559
  largest force 104.2 meV/Å
point 10
DAV:  11    -0.724498063140E+03   -0.29176E-05   -0.92876E-06 12030   0.155E-02
   1 F= -.72449806E+03 E0= -.72449806E+03  d E =-.266693E-19  mag=    -0.0000
  in kB      -7.77228    -8.01084    -7.32077     0.50970    -0.27460   114.01613
  largest force 285.4 meV/Å
point 11
DAV:  12    -0.724507025670E+03   -0.29758E-05   -0.72153E-06  9330   0.169E-02
   1 F= -.72450703E+03 E0= -.72450703E+03  d E =-.135625E-16  mag=    -0.0000
  in kB      -7.68947    -7.69179    -8.20973    -0.08905     0.10556   112.90628
  largest force 47.1 meV/Å
point 12
DAV:   8    -0.724506972516E+03   -0.83770E-06   -0.21379E-05 16440   0.269E-02
   1 F= -.72450697E+03 E0= -.72450697E+03  d E =-.673987E-16  mag=    -0.0000
  in kB      -7.37973    -8.07510    -8.04719    -0.04756     0.04137   112.79488
  largest force 84.8 meV/Å
point 13
DAV:   9    -0.724507702117E+03   -0.20072E-05   -0.64776E-06 11250   0.144E-02
   1 F= -.72450770E+03 E0= -.72450770E+03  d E =-.406585E-15  mag=    -0.0000
  in kB      -7.73970    -7.67033    -8.31776     0.01682     0.21954   112.94360
  largest force 17.4 meV/Å
```

The last point's cell, positions and forces are:

```
  volume of cell :      634.66
      direct lattice vectors                 reciprocal lattice vectors
     8.392860937  0.171481870 -0.009343315     0.118344985  0.041814481  0.045318654
    -2.959603061  8.402337561 -0.023946169    -0.002399123  0.118210772  0.014501945
    -3.015137236 -1.158234762  8.942396084     0.000117226  0.000360237  0.111913036

 POSITION                                       TOTAL-FORCE (eV/Angst)
 -----------------------------------------------------------------------------------
      2.56426      3.07863      8.47899         0.010676      0.000868      0.001601
      3.96153      1.23277      6.27343        -0.008002     -0.001236     -0.006834
      1.54150      5.75784      7.90772         0.003122     -0.000396      0.000466
      0.76011     -0.29647      5.36095         0.001481     -0.000892     -0.000072
     -1.83272      5.76672      5.98059         0.000911      0.000679     -0.000635
     -0.89497      1.51512      7.74955        -0.000555     -0.003435     -0.002007
     -2.27178      3.66468      4.54655        -0.001388     -0.000819      0.000391
      5.62873      4.12468      2.20684        -0.004512      0.000795      0.002692
      4.46712      1.31257      8.79981         0.000873      0.000458     -0.001443
      4.18226      2.33213      0.34342         0.002149     -0.001416     -0.003066
      3.04150      3.84559      5.61491        -0.000422      0.001566      0.000811
     -0.39315      7.59336      6.94649         0.001651     -0.000175     -0.000451
      1.17633      1.80643      4.04794         0.007556     -0.003078      0.009623
     -0.21130      3.66371      6.11582        -0.004107      0.000548     -0.010329
      0.11230     -0.90098      7.64743         0.003533      0.000777     -0.001649
     -3.00321      8.00463      2.73370         0.001823      0.000967      0.000493
     -1.47621      1.08239      5.37801        -0.001037     -0.000410      0.001271
     -1.44590      1.91839      2.79732        -0.003523      0.002074      0.000036
      2.57515      7.85234      4.00465        -0.001643     -0.002198      0.004439
      4.00484      6.03432      1.81160        -0.002161      0.000054     -0.001261
      4.56506      2.15089      3.45924        -0.002302     -0.001874      0.005289
      0.79388      4.48962      0.87549         0.000189      0.000512     -0.000411
      1.18210      2.14486      1.50803        -0.000733     -0.000760     -0.000622
     -0.83903      6.32419      3.23093        -0.000092      0.003257     -0.000416
      0.66774      0.01937      0.11794         0.001390      0.001007     -0.000698
      5.57042     -0.66468      6.70699         0.000106      0.000518      0.000121
      4.49158      6.12133      4.31472         0.002972     -0.000572     -0.002199
      1.15042      5.92790      4.76935         0.003167     -0.000876     -0.001717
      5.98609      0.19781      1.12871        -0.001062     -0.001159      0.002618
      2.61781      3.98189      2.47681        -0.001568     -0.000155      0.002462
     -1.79967      5.42050      8.49267        -0.003613     -0.001982     -0.002008
      2.77212      0.06943      1.62626         0.003102     -0.002674      0.003956
      0.17882      3.89020      3.15324        -0.000041     -0.000941     -0.001076
     -3.03366      3.19656      7.23664         0.000327     -0.000527     -0.001851
     -1.44019      5.86687      0.88405        -0.000838     -0.000047      0.001380
     -4.47044      5.53723      7.27272         0.003097      0.002276      0.000841
     -1.82744      7.18014      6.58356        -0.002066     -0.001521      0.000013
      5.84088      3.00131      3.25761        -0.001085     -0.000052     -0.000246
      1.18615      3.55394      2.10831        -0.000496      0.001685     -0.000011
      2.82019      6.61898      7.73829         0.002003      0.000046     -0.000033
     -2.65364      1.19853      6.98250         0.001272      0.000964     -0.001961
     -2.60207      5.99955      2.49026        -0.003197     -0.000892     -0.002956
     -3.61898      4.59377      5.80902         0.004477      0.001189      0.000979
     -0.52469      4.95525      4.60762        -0.001791     -0.002472      0.000076
     -1.04065     -0.46603      4.41792         0.003546      0.000710      0.000219
     -0.71096      0.92992      1.31225        -0.001032      0.001060      0.000730
      2.54228      1.36931      0.17370         0.002663     -0.000237      0.000612
     -4.02088      3.13945      8.89423        -0.002955     -0.000501     -0.001151
      2.87454      2.00655      4.86016        -0.005041      0.015048      0.007075
      1.91712     -0.04424      3.58682        -0.000513     -0.006221     -0.006581
      3.98665      4.23693      0.83902         0.004839     -0.010694     -0.004078
      2.52550      1.18856      7.76807        -0.001783      0.000430     -0.002610
      1.48555      3.76818      7.04438        -0.004064     -0.003874      0.016448
      0.39582      1.71151      5.91289        -0.002674      0.002620     -0.000723
      2.90757      6.72362      0.37962        -0.003264      0.014211     -0.001308
     -1.07086      3.55523      8.04965         0.004604      0.003330     -0.001077
      0.97833      7.81818      5.30114         0.005433     -0.004988     -0.007113
      2.55314      5.96521      3.29178        -0.001621     -0.001461     -0.004858
      4.46376      0.14318      2.59412        -0.004184     -0.000545      0.010594
      0.42737      6.50221      1.42067        -0.003595      0.001431     -0.001788
 -----------------------------------------------------------------------------------
    total drift:                               -0.009522     -0.019960     -0.004376
```

The levels, in eV, are:

```
on the mesh  k = 0.0000 0.3333 0.5000  spin 1  highest filled 7.6624  lowest empty 8.6964
on the mesh  k = -0.3333 0.3333 0.5000  spin 2  highest filled 7.5455  lowest empty 8.5610
```

The gap is 8.5610 − 7.6624 = 0.8986 eV.

Step 4:

```
point 1
DAV:  41    -0.721117097774E+03    0.29718E-06   -0.22943E-06  9912   0.148E-02
   1 F= -.72111710E+03 E0= -.72111710E+03  d E =-.279057E-13  mag=     0.0000
  in kB      -2.40525     1.58252    -1.49949     6.63615    -8.78547   207.11893
  largest force 1783.9 meV/Å
point 2
DAV:  18    -0.721554541853E+03    0.27395E-05   -0.10347E-05 11992   0.205E-02
   1 F= -.72155454E+03 E0= -.72155454E+03  d E =-.208522E-33  mag=    -0.0000
  in kB      -3.54340    -3.61952    -3.94920     0.52734     1.47700   152.38808
  largest force 804.3 meV/Å
point 3
DAV:  16    -0.721517058478E+03   -0.25405E-05   -0.27287E-05 14888   0.204E-02
   1 F= -.72151706E+03 E0= -.72151706E+03  d E =-.757202E-29  mag=     0.0000
  in kB      -7.63651    -7.21955    -8.06690    -2.54386     0.85548   152.68492
  largest force 1070.2 meV/Å
point 4
DAV:  16    -0.721618452643E+03   -0.16220E-05   -0.14853E-05 13448   0.209E-02
   1 F= -.72161845E+03 E0= -.72161845E+03  d E =-.959303E-29  mag=    -0.0000
  in kB      -8.10230    -6.50848    -8.77960    -0.30648     0.21718   158.95177
  largest force 319.8 meV/Å
point 5
DAV:  41    -0.721370325815E+03    0.19243E-05   -0.15455E-06  9816   0.119E-02
   1 F= -.72137033E+03 E0= -.72137033E+03  d E =-.455144E-15  mag=    -2.0000
  in kB     -11.38288    -5.02505   -11.43204    -0.27231     0.17255   155.69125
  largest force 979.8 meV/Å
point 6
DAV:  66    -0.721602339477E+03    0.54148E-06   -0.11519E-05 12056   0.147E-02
   1 F= -.72160234E+03 E0= -.72160234E+03  d E =-.301070E-36  mag=    -2.0000
  in kB     -10.57125    -1.73139   -14.03487     1.61674     1.06359   155.01882
  largest force 750.6 meV/Å
point 7
DAV:  16    -0.721570300181E+03   -0.15023E-05   -0.21625E-05 13656   0.208E-02
   1 F= -.72157030E+03 E0= -.72157030E+03  d E =-.422675E-27  mag=    -2.0000
  in kB      -3.41617    -0.69873   -10.06182     4.57238     2.86449   156.56325
  largest force 1915.8 meV/Å
point 8
DAV:  17    -0.721686784645E+03   -0.16804E-05   -0.54629E-06 11600   0.163E-02
   1 F= -.72168678E+03 E0= -.72168678E+03  d E =-.464997E-30  mag=    -2.0000
  in kB      -9.34672    -2.34994   -12.06743     1.11137     0.37693   155.49679
  largest force 394.4 meV/Å
point 9
DAV:  15    -0.721733374816E+03   -0.13818E-05   -0.14976E-05 13176   0.206E-02
   1 F= -.72173337E+03 E0= -.72173337E+03  d E =-.604592E-28  mag=    -2.0000
  in kB      -8.78061    -6.16945   -10.93507     1.14672     0.27215   154.22782
  largest force 346.0 meV/Å
point 10
DAV:  16    -0.721669316557E+03    0.99724E-07   -0.18527E-05 12904   0.232E-02
   1 F= -.72166932E+03 E0= -.72166932E+03  d E =-.680325E-15  mag=    -2.0000
  in kB      -5.32577    -9.24990    -8.64436    -0.21604    -1.14625   154.26376
  largest force 750.2 meV/Å
point 11
DAV:  16    -0.721750331623E+03   -0.11256E-05   -0.14673E-05 12256   0.204E-02
   1 F= -.72175033E+03 E0= -.72175033E+03  d E =-.215761E-23  mag=    -2.0000
  in kB      -8.05587    -6.51466    -9.21638     0.28482    -0.25532   155.04749
  largest force 255.6 meV/Å
point 12
DAV:  14    -0.721758506621E+03   -0.16191E-05   -0.16930E-05 13032   0.202E-02
   1 F= -.72175851E+03 E0= -.72175851E+03  d E =-.628915E-19  mag=    -2.0000
  in kB      -7.16645    -7.24994    -8.80495    -0.10571     0.13284   154.19667
  largest force 144.3 meV/Å
point 13
DAV:  15    -0.721746767425E+03   -0.25827E-05   -0.11520E-05 11464   0.226E-02
   1 F= -.72174677E+03 E0= -.72174677E+03  d E =-.749970E-16  mag=    -2.0000
  in kB      -9.14841    -8.83767    -7.15908     0.74189     0.28449   153.68392
  largest force 342.2 meV/Å
point 14
DAV:  15    -0.721762981712E+03   -0.19699E-05   -0.13910E-05 12960   0.218E-02
   1 F= -.72176298E+03 E0= -.72176298E+03  d E =-.347913E-16  mag=    -2.0000
  in kB      -7.68480    -7.96733    -8.78532     0.07568     0.30121   154.16999
  largest force 74.9 meV/Å
point 15
DAV:  12    -0.721764561921E+03   -0.15011E-05   -0.15210E-05 12288   0.207E-02
   1 F= -.72176456E+03 E0= -.72176456E+03  d E =-.140752E-14  mag=    -2.0000
  in kB      -7.61718    -8.44831    -8.51014     0.35033     0.12061   154.22652
  largest force 40.5 meV/Å
point 16
DAV:  11    -0.721764105095E+03   -0.31132E-06   -0.41688E-06  9680   0.218E-02
   1 F= -.72176411E+03 E0= -.72176411E+03  d E =-.898577E-14  mag=    -2.0000
  in kB      -7.45804    -8.18565    -7.98358     0.25787     0.01634   154.02693
  largest force 71.5 meV/Å
point 17
DAV:   9    -0.721765007764E+03    0.61617E-06   -0.10347E-05 11752   0.229E-02
   1 F= -.72176501E+03 E0= -.72176501E+03  d E =-.383591E-14  mag=    -2.0000
  in kB      -7.63918    -8.05372    -8.52060     0.28075     0.24219   154.14662
  largest force 25.9 meV/Å
point 18
DAV:  38    -0.721745944600E+03    0.10769E-05   -0.17830E-06 10056   0.132E-02
   1 F= -.72174594E+03 E0= -.72174594E+03  d E =-.967205E-64  mag=    -0.0000
  in kB      -6.89711    -8.78572    -7.60798     0.64487     1.06864   153.57519
  largest force 264.1 meV/Å
point 19
DAV:  18    -0.721716924151E+03   -0.17954E-05   -0.68020E-06 10232   0.192E-02
   1 F= -.72171692E+03 E0= -.72171692E+03  d E =-.112188E-26  mag=     0.0000
  in kB      -6.79579    -8.41172    -9.30307     0.78275    -0.17289   153.31753
  largest force 481.3 meV/Å
point 20
DAV:  16    -0.721758613571E+03   -0.75408E-06   -0.13963E-05 12576   0.222E-02
   1 F= -.72175861E+03 E0= -.72175861E+03  d E =-.734885E-26  mag=     0.0000
  in kB      -7.25419    -7.95469    -7.45206     0.33003     0.82985   153.78467
  largest force 127.8 meV/Å
```

The last point's cell, positions and forces are:

```
  volume of cell :      633.11
      direct lattice vectors                 reciprocal lattice vectors
     8.312801136  0.224275815 -0.009886810     0.119257621  0.040796183  0.052037673
    -2.879537161  8.487816193 -0.055032335    -0.003134825  0.116848979  0.014891172
    -3.465043264 -1.227610758  8.903446743     0.000113053  0.000767547  0.112465881

 POSITION                                       TOTAL-FORCE (eV/Angst)
 -----------------------------------------------------------------------------------
      2.03758      3.07266      8.42918         0.052039     -0.020234      0.114993
      3.46049      1.20399      6.13429         0.021339      0.014161      0.005699
      1.14726      5.83284      7.84193        -0.002772      0.014145      0.003086
      0.49345     -0.29657      5.32062        -0.008765      0.001836     -0.007733
     -2.02183      5.84042      5.93502         0.003165     -0.003713      0.002674
     -1.32357      1.48340      7.70461        -0.029977      0.002441     -0.013633
     -2.45497      3.70469      4.53882         0.002586     -0.008102     -0.003110
      5.53154      4.19483      2.19455         0.011013     -0.005450      0.014269
      3.95198      1.32394      8.72388         0.022062      0.005189      0.007390
      4.17955      2.35480      0.34606        -0.031416      0.001842     -0.014882
      2.80526      4.00369      5.55942         0.019707      0.012971      0.015820
      2.22071     -0.81062      6.98687         0.004880     -0.011441      0.007102
      0.99247      1.75770      4.06807        -0.048601      0.000821     -0.033757
     -0.56586      3.66113      6.07150        -0.010632      0.060409      0.001993
     -0.25324     -0.92486      7.58446         0.004140     -0.006428     -0.004199
     -3.09364      8.04656      2.68626        -0.013235      0.002379     -0.007380
     -1.80322      1.02577      5.32469        -0.010732     -0.004813     -0.007652
     -1.55774      1.91130      2.81317         0.014591      0.001713     -0.004114
      2.34301      7.86063      3.99042         0.000625      0.002994     -0.027456
      3.86023      6.06896      1.79758        -0.031888      0.008934      0.013425
      4.36727      2.22136      3.45738         0.004767     -0.010509     -0.017921
      0.77761      4.54671      0.84764         0.006890      0.002425     -0.000973
      1.11484      2.17951      1.50690         0.001764      0.002347      0.003428
     -0.90736      6.39069      3.16920        -0.007380     -0.000473     -0.007982
      0.65211      0.03529      0.15757        -0.006295     -0.011243      0.002405
      5.16936     -0.64432      6.71436        -0.005645      0.002316      0.006158
      4.30002      6.22389      4.28553        -0.002852     -0.001577     -0.011994
      0.97129      5.89717      4.79603         0.010711     -0.005409     -0.014423
      5.85872      0.23181      1.15156         0.002665      0.004919     -0.020434
      2.52005      3.99370      2.51570         0.004430      0.000322      0.019919
     -2.28099      5.38738      8.40567         0.016474     -0.005204      0.016352
      2.63297      0.06406      1.60165         0.007476     -0.000885     -0.011934
      0.06546      3.91355      3.11804        -0.000067      0.005304     -0.004602
     -3.41885      3.15804      7.17444         0.015617      0.008565      0.005012
     -1.47847      5.89585      0.84237        -0.003560      0.004456      0.004059
     -4.76111      5.58075      7.24702         0.001153     -0.000927      0.002043
     -2.07523      7.26032      6.52061         0.002873      0.005946     -0.008527
      5.65290      3.06558      3.25929         0.025877      0.007254      0.014720
      1.09520      3.59421      2.08444        -0.008639     -0.009830      0.006753
      2.42834      6.69620      7.70328        -0.019215      0.000089     -0.012862
     -3.04146      1.16209      6.88496        -0.013026      0.000770     -0.013419
     -2.66207      6.03717      2.44009        -0.003710      0.009587     -0.003081
     -3.80266      4.67124      5.79714        -0.006786     -0.012130     -0.001463
     -0.70494      5.00762      4.55478         0.012310     -0.008025      0.009290
     -1.27187     -0.50381      4.37060         0.003990     -0.003435      0.011715
     -0.78189      0.94548      1.29573         0.029492      0.005762      0.005730
      2.53471      1.40324      0.15151        -0.023541      0.000756     -0.020848
     -4.45848      3.10297      8.81425         0.006635      0.002246      0.004055
      2.61710      2.25539      4.75883        -0.004527     -0.020351     -0.023392
      1.72626     -0.06117      3.56438         0.013179     -0.000215     -0.006362
      3.92381      4.24633      0.85278        -0.009617     -0.014045     -0.026501
      2.06031      1.19346      7.67970        -0.027010     -0.002650     -0.014621
      1.14839      3.87488      6.92854        -0.028562     -0.081796     -0.058550
      0.05596      1.72348      5.85521         0.062062     -0.022560      0.026716
      2.85671      6.86709      0.34895         0.010832      0.013116     -0.033773
     -1.47781      3.54655      7.98228         0.022597      0.005037      0.035601
      0.72607      7.81577      5.27205        -0.003028      0.022245     -0.007284
      2.39539      5.98785      3.27881        -0.001478     -0.013252      0.025827
      4.27898      0.20039      2.59281        -0.048023      0.057720      0.075675
      0.38134      6.57336      1.37382        -0.006959     -0.006323     -0.017046
 -----------------------------------------------------------------------------------
    total drift:                                0.009113     -0.013255     -0.002436
```

The levels, in eV, are:

```
on the mesh  k = -0.3333 0.3333 0.0000  spin 2  highest filled 7.7743  lowest empty 8.6374
```

The gap is 8.6374 − 7.7743 = 0.8631 eV.

The table follows the longest of each kind of bond that the unstrained crystal has, which are the contacts within 1.2 times an atom's nearest distance and under 1 Å longer than the sum of the covalent radii, or else under 1.1 times that sum, counting only a cation's distances to anions. Together, the steps are:

| strain (%) | stress (GPa) | energy (meV/atom) | volume (Å³/atom) | space group | gap on the mesh (eV) | cell's moment (μB) | largest atom's moment (μB) | longest Cr–O (Å) | longest Ga–O (Å) | longest P–O (Å) | longest Ru–O (Å) |
| --- | --- | --- | --- | --- | --- | --- | --- | --- | --- | --- | --- |
| 0.00 | 0.005 | 0.00 | 10.690 | P1 | 0.754 | 4.00 | 2.39 | 2.250 | 2.204 | 1.589 | 2.330 |
| 5.30 | 3.785 | 6.59 | 10.593 | P1 | 0.784 | 4.00 | 2.40 | 2.164 | 2.134 | 1.594 | 2.262 |
| 10.54 | 7.651 | 26.88 | 10.584 | P1 | 0.884 | 4.00 | 2.41 | 2.203 | 2.075 | 1.597 | 2.201 |
| 15.68 | 11.294 | 59.89 | 10.578 | P1 | 0.899 | 0.00 | 2.44 | 2.248 | 2.057 | 1.597 | 2.253 |
| 20.82 | 15.379 | 105.71 | 10.552 | P1 | 0.863 | 0.00 | 2.43 | 2.295 | 2.111 | 1.593 | 2.320 |

At step 4 the atoms were still moving when the relaxation stopped, with a force of 128 meV/Å, so that row is no relaxed state. In the relaxed steps the other five stresses stay within 0.025 GPa of the unstrained cell's. The first step's rise in stress over its strain is 71.2 GPa, where the elastic tensor, calculated separately, gives 69.5 for a very small one. The work of a step is the mean of stress times volume at its two ends, times its logarithmic strain, summed over the components. Up to step 3 that comes to 59.9 meV per atom, against a rise in energy of 59.9.

The stress was at its highest in the last relaxed step, and the next step did not settle, so that stress, 11.29 GPa at a strain of 15.7%, is only a lower bound on this path's strength. By the last relaxed step a new bond has formed, Ru–O, from 2.58 Å at rest to 2.20, so the structure is rearranging and not only stretching. A contact that was no bond at rest counts as a new one once it comes from beyond 1.25 to within 1.15 times its atom's nearest distance at rest, or from beyond 1.5 to within 1.2, if it is then under 1 Å longer than the sum of the covalent radii.

### All the loads

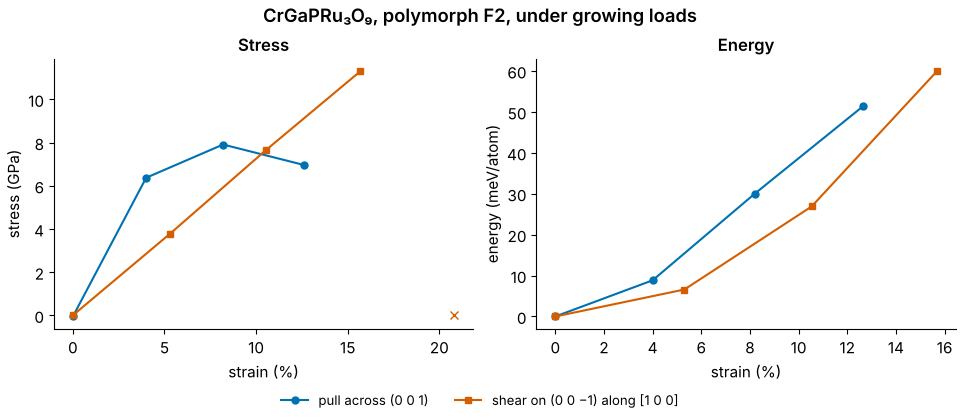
The stress (left) and the energy (right) of polymorph F2 along each load, with the other strains and the atoms relaxed at every step. A curve's peak, which lies near its highest point, is its ideal strength. A curve that ends without a peak gives only a lower bound on its strength. A cross at zero stress marks the strain of a further step, which isn't drawn since its atoms didn't settle.

In 3 of these cells the net moment differs from the unstrained one's, by up to 4.0 μB, so they aren't all in one magnetic state. In the shear on (0 0 −1) along [1 0 0], the atoms were still moving when the last step stopped, with a force of 128 meV/Å. By then one Ru–O contact had come from 2.58 Å at rest to a bond's 2.17, so the structure may have been changing into another. These strengths are for a perfect crystal at 0 K, with its symmetry kept, and along these loads alone. The weakest direction may be another, and vibrations and flaws would lower them all. Their ranges come from the steps' size alone, and leave out the k-mesh and the functional's error.

